# Simulated properties of K2NaCa6Ta6Tl2CuO24, polymorph F2

The nominal charges in K2NaCa6Ta6Tl2CuO24 are K +1, Na +1, Ca +2, Ta +5, Tl +1, Cu +1 and O -2. A structure search gave the polymorphs and their orderings their names. “The learned potential” is the interatomic potential of that search. Our DFT code, like VASP, is a plane-wave DFT code. These logs supplement a report on the compound, whose other calculations supply the inputs that aren't derived here.

F2-1, one ordering of polymorph F2, as relaxed in r²SCAN+rVV10 with no U, in fractional coordinates:
Cm; a 12.773, b 16.304, c 6.716, α 90.0, β 107.4, γ 90.0
K 2a 0.522 0.000 0.323
K 2a 0.175 0.000 0.928
Na 2a 0.373 0.000 0.696
Ca 4b 0.508 0.677 0.520
Ca 4b 0.674 0.826 0.850
Ca 4b 0.341 0.182 0.184
Ta 4b 0.509 0.689 0.012
Ta 4b 0.674 0.814 0.354
Ta 4b 0.341 0.186 0.683
Tl 2a 0.799 0.000 0.324
Tl 2a 0.862 0.000 0.816
Cu 2a 0.003 0.000 0.233
O 4b 0.356 0.110 0.484
O 4b 0.335 0.892 0.887
O 4b 0.519 0.777 0.261
O 4b 0.676 0.894 0.148
O 4b 0.329 0.281 0.440
O 4b 0.353 0.720 0.929
O 4b 0.663 0.722 0.101
O 4b 0.508 0.609 0.225
O 4b 0.667 0.892 0.551
O 4b 0.511 0.393 0.815
O 4b 0.686 0.721 0.594
O 4b 0.497 0.223 0.776
K has 4 or 6 O at 2.65–3.21 Å; Na has 4 O at 2.26–2.31 Å; Ca has 6 O at 2.26–2.46 Å; Ta has 6 O at 1.86–2.24 Å; Tl has 2 O at 2.40–2.59 Å; Cu has 2 O at 1.79 Å.
By those neighbours, no two K share an anion; no two Na share an anion; the Ca polyhedra share edges with one another and form chains; the Ta polyhedra share edges with one another and form chains; no two Tl share an anion; no two Cu share an anion. All the bonds between cations and anions together form a three-dimensional network.

A calculation below may use another cell or other axes, or relax the structure again.

## Charges and bonding of K2NaCa6Ta6Tl2CuO24 in polymorph F2

Values are for ordering F2-1 (Cm) alone. It stands for 100% of this polymorph's weight at 300 K, which includes any orderings that have no DFT of their own.

Bader's analysis divides space at the surfaces across which the electron density has no gradient, so that each nucleus has a basin. The basins were found in the density of all electrons, rebuilt from the projector-augmented waves, with the weights of Yu and Trinkle in critic2. The smooth valence density was then added up in them, since a grid can't resolve the cusps at the nuclei.

The cell has 42 atoms, and these vectors in Å, which fix the axes x, y and z and all fractional coordinates: a₁ = (-2.0102, 0.0000, 6.4085); a₂ = (6.3864, -8.1521, 0.0048); a₃ = (6.3864, 8.1521, 0.0048). The density is that of r²SCAN+rVV10 in VASP at 600 eV, on a 3×2×2 mesh of k-points, and is tabulated on a grid of 120×180×180 points.

```
       N       E                     dE             d eps       ncg     rms          rms(c)
DAV:   1    -0.770063568480E+03   -0.77006E+03   -0.15390E+01  3096   0.270E+01    0.810E+01
DAV:   2    -0.769771476547E+03    0.29209E+00   -0.81505E+00  3432   0.332E+01    0.541E+01
DAV:   3    -0.771612187842E+03   -0.18407E+01   -0.17791E+01  3200   0.226E+01    0.258E+01
DAV:   4    -0.769568052957E+03    0.20441E+01   -0.47393E+00  3152   0.203E+01    0.292E+00
DAV:   5    -0.769539035844E+03    0.29017E-01   -0.10892E+00  4024   0.557E+00    0.463E+00
DAV:   6    -0.769561417472E+03   -0.22382E-01   -0.21020E-01  4016   0.172E+00    0.342E+00
DAV:   7    -0.769560123623E+03    0.12938E-02   -0.23960E-02  3656   0.761E-01    0.186E+00
DAV:   8    -0.769557917143E+03    0.22065E-02   -0.10340E-02  4352   0.510E-01    0.225E+00
DAV:   9    -0.769556371837E+03    0.15453E-02   -0.39018E-03  3976   0.406E-01    0.202E+00
DAV:  10    -0.769556453136E+03   -0.81300E-04   -0.20355E-03  3872   0.198E-01    0.763E-01
DAV:  11    -0.769556328247E+03    0.12489E-03   -0.22286E-04  3472   0.987E-02    0.508E-01
DAV:  12    -0.769556102659E+03    0.22559E-03   -0.60296E-04  3576   0.184E-01    0.961E-02
DAV:  13    -0.769556106552E+03   -0.38930E-05   -0.15426E-04  3048   0.438E-02    0.842E-02
DAV:  14    -0.769556101355E+03    0.51968E-05   -0.12547E-05  2112   0.246E-02
   1 F= -.76955610E+03 E0= -.76955610E+03  d E =-.248612E-95
```

This is critic2's table, with the atoms in order of atomic number. Volumes are in bohr³, each of 0.14818 Å³. The last column has the valence electrons in each basin, and the columns cp, ncp and mult, which label the sites, aren't used. Nor are Pop and Lap, the sums of the whole density and its Laplacian, which the cusps spoil.

```
* Integrated atomic properties
# Integrable properties 1 to 4
# Id   cp   ncp   Name  Z   mult     Volume            Pop             Lap          electrons
  1    1    1      O    8   --   1.52598750E+02  9.32969193E+00 -2.88024462E+00  7.28909562E+00
  2    2    2      O    8   --   1.39912946E+02  9.31302153E+00 -1.61750348E+00  7.30677291E+00
  3    3    3      O    8   --   9.53961348E+01  9.32657936E+00 -1.26613916E-01  7.34141554E+00
  4    4    4      O    8   --   1.31681152E+02  9.26235979E+00  1.36018451E+00  7.26258052E+00
  5    5    5      O    8   --   9.47179057E+01  9.36998399E+00  5.59338030E-01  7.34374023E+00
  6    6    6      O    8   --   9.50332719E+01  9.35552023E+00  8.18557962E-01  7.34025659E+00
  7    7    7      O    8   --   9.80489546E+01  9.33813517E+00 -1.01858486E+00  7.33853214E+00
  8    8    8      O    8   --   1.10195913E+02  9.26967395E+00 -9.67902505E-01  7.24831158E+00
  9    9    4      O    8   --   1.31681152E+02  9.26235979E+00  1.36018451E+00  7.26258052E+00
  10   10   9      O    8   --   1.23336442E+02  9.24552149E+00  3.02350250E+00  7.25337349E+00
  11   11   6      O    8   --   9.50332719E+01  9.35552023E+00  8.18557960E-01  7.34025659E+00
  12   12   10     O    8   --   1.13147300E+02  9.27449124E+00  1.66902780E+01  7.26798353E+00
  13   13   7      O    8   --   9.80489546E+01  9.33813517E+00 -1.01858486E+00  7.33853214E+00
  14   14   11     O    8   --   9.95239446E+01  9.33930687E+00  1.52776898E+00  7.33812194E+00
  15   15   12     O    8   --   9.61648033E+01  9.33302984E+00  1.84606282E-01  7.33444462E+00
  16   16   2      O    8   --   1.39912946E+02  9.31302153E+00 -1.61750348E+00  7.30677291E+00
  17   17   10     O    8   --   1.13147300E+02  9.27449124E+00  1.66902780E+01  7.26798353E+00
  18   18   8      O    8   --   1.10195913E+02  9.26967395E+00 -9.67902509E-01  7.24831158E+00
  19   19   11     O    8   --   9.95239446E+01  9.33930687E+00  1.52776898E+00  7.33812194E+00
  20   20   1      O    8   --   1.52598750E+02  9.32969193E+00 -2.88024462E+00  7.28909562E+00
  21   21   12     O    8   --   9.61648033E+01  9.33302984E+00  1.84606281E-01  7.33444462E+00
  22   22   3      O    8   --   9.53961348E+01  9.32657936E+00 -1.26613916E-01  7.34141554E+00
  23   23   5      O    8   --   9.47179057E+01  9.36998399E+00  5.59338031E-01  7.34374023E+00
  24   24   9      O    8   --   1.23336442E+02  9.24552149E+00  3.02350252E+00  7.25337349E+00
  25   25   13     Na   11  --   7.49286739E+01  1.01216734E+01  2.45084070E+00  6.12907390E+00
  26   26   14     K    19  --   1.56636973E+02  1.87193917E+01 -3.82002639E-01  8.12828323E+00
  27   27   15     K    19  --   1.58782390E+02  1.77396483E+01  2.76015686E-01  8.13937735E+00
  28   28   16     Ca   20  --   8.19095769E+01  1.79044060E+01 -1.67670512E-01  8.40747368E+00
  29   29   17     Ca   20  --   8.44131950E+01  1.89024482E+01 -1.94382379E+00  8.40284711E+00
  30   30   18     Ca   20  --   8.21583929E+01  1.87858852E+01  2.78882298E+00  8.41417797E+00
  31   31   16     Ca   20  --   8.19095769E+01  1.79044060E+01 -1.67670513E-01  8.40747368E+00
  32   32   17     Ca   20  --   8.44131950E+01  1.89024482E+01 -1.94382381E+00  8.40284711E+00
  33   33   18     Ca   20  --   8.21583929E+01  1.87858852E+01  2.78882298E+00  8.41417797E+00
  34   34   19     Cu   29  --   1.41775514E+02  2.77675548E+01  4.22821630E+00  1.04099344E+01
  35   35   20     Ta   73  --   6.40688515E+01  6.65077912E+01  5.42708806E-01  1.00987051E+01
  36   36   21     Ta   73  --   6.48462569E+01  6.83371002E+01 -7.11615934E-01  1.01353863E+01
  37   37   22     Ta   73  --   6.70613090E+01  7.66241512E+01  7.74352849E-01  1.01386885E+01
  38   38   20     Ta   73  --   6.40688515E+01  6.65077912E+01  5.42708806E-01  1.00987051E+01
  39   39   21     Ta   73  --   6.48462569E+01  6.83371002E+01 -7.11615934E-01  1.01353863E+01
  40   40   22     Ta   73  --   6.70613090E+01  7.66241512E+01  7.74352850E-01  1.01386885E+01
  41   41   23     Tl   81  --   1.86520455E+02  8.49119671E+01  8.12530129E+00  1.43312173E+01
  42   42   24     Tl   81  --   1.97002643E+02  1.11329738E+02 -5.23706939E+01  1.43382986E+01
------------------------------------------------------------------------------------------------
  Sum                            4.50407685E+03  1.02822817E+03  1.00541797E-11  3.48000000E+02
```

critic2 took 20.4 s, reading the grids included, with 16 threads (AMD EPYC).

The basins hold 348.000 of the cell's 348 valence electrons, and fill 667.44 of its 667.44 Å³. An atom's charge is the valence count that the calculation gives it, less the electrons N in its basin. Its radius is that of a sphere of the basin's volume.

| Site | Atoms | Fractional position | Valence | N | Charge (e) | Volume (Å³) | Radius (Å) |
| --- | --- | --- | --- | --- | --- | --- | --- |
| K1 | 1 | 0.677 0.478 0.478 | 9 | 8.128 | +0.872 | 23.21 | 1.77 |
| K2 | 1 | 0.072 0.825 0.825 | 9 | 8.139 | +0.861 | 23.53 | 1.78 |
| Na | 1 | 0.304 0.627 0.627 | 7 | 6.129 | +0.871 | 11.10 | 1.38 |
| Ca1 | 2 | 0.480 0.814 0.169 | 10 | 8.408 | +1.592 | 12.14 | 1.43 |
| Ca2 | 2 | 0.150 0.500 0.152 | 10 | 8.403 | +1.597 | 12.51 | 1.44 |
| Ca3 | 2 | 0.816 0.477 0.840 | 10 | 8.414 | +1.586 | 12.17 | 1.43 |
| Ta1 | 2 | 0.988 0.802 0.180 | 13 | 10.099 | +2.901 | 9.49 | 1.31 |
| Ta2 | 2 | 0.646 0.512 0.140 | 13 | 10.135 | +2.865 | 9.61 | 1.32 |
| Ta3 | 2 | 0.317 0.473 0.845 | 13 | 10.139 | +2.861 | 9.94 | 1.33 |
| Tl1 | 1 | 0.676 0.201 0.201 | 15 | 14.331 | +0.669 | 27.64 | 1.88 |
| Tl2 | 1 | 0.184 0.138 0.138 | 15 | 14.338 | +0.662 | 29.19 | 1.91 |
| Cu | 1 | 0.767 0.997 0.997 | 11 | 10.410 | +0.590 | 21.01 | 1.71 |
| O1 | 2 | 0.516 0.534 0.754 | 6 | 7.289 | -1.289 | 22.61 | 1.75 |
| O2 | 2 | 0.113 0.772 0.557 | 6 | 7.307 | -1.307 | 20.73 | 1.70 |
| O3 | 2 | 0.739 0.703 0.258 | 6 | 7.341 | -1.341 | 14.14 | 1.50 |
| O4 | 2 | 0.852 0.430 0.217 | 6 | 7.263 | -1.263 | 19.51 | 1.67 |
| O5 | 2 | 0.560 0.390 0.951 | 6 | 7.344 | -1.344 | 14.04 | 1.50 |
| O6 | 2 | 0.071 0.927 0.367 | 6 | 7.340 | -1.340 | 14.08 | 1.50 |
| O7 | 2 | 0.899 0.615 0.059 | 6 | 7.338 | -1.338 | 14.53 | 1.51 |
| O8 | 2 | 0.775 0.883 0.102 | 6 | 7.248 | -1.248 | 16.33 | 1.57 |
| O9 | 2 | 0.449 0.441 0.225 | 6 | 7.253 | -1.253 | 18.28 | 1.63 |
| O10 | 2 | 0.185 0.096 0.882 | 6 | 7.268 | -1.268 | 16.77 | 1.59 |
| O11 | 2 | 0.406 0.593 0.034 | 6 | 7.338 | -1.338 | 14.75 | 1.52 |
| O12 | 2 | 0.224 0.280 0.726 | 6 | 7.334 | -1.334 | 14.25 | 1.50 |

For an error bar the charges were found again in r²SCAN with lighter settings: 500 eV, a 2×2×2 mesh, a grid of 96×144×144 points and no rVV10.

```
* Integrated atomic properties
# Integrable properties 1 to 4
# Id   cp   ncp   Name  Z   mult     Volume            Pop             Lap          electrons
  1    1    1      O    8   --   1.52501253E+02  9.26708963E+00  5.06099123E-01  7.28781425E+00
  2    2    2      O    8   --   1.39673778E+02  9.36120825E+00  1.60138429E+00  7.30536024E+00
  3    3    3      O    8   --   9.52791628E+01  9.39661299E+00  1.44695580E+00  7.34059838E+00
  4    4    4      O    8   --   1.31516162E+02  9.28082533E+00  2.95524349E+00  7.26157658E+00
  5    5    5      O    8   --   9.46275167E+01  9.41606393E+00 -3.96347497E-01  7.34286929E+00
  6    6    6      O    8   --   9.49494738E+01  9.34279623E+00  1.26810090E+00  7.33926034E+00
  7    7    7      O    8   --   9.79018488E+01  9.29548788E+00 -6.02665428E-02  7.33748921E+00
  8    8    8      O    8   --   1.10080418E+02  9.22431135E+00  1.86673734E+00  7.24536521E+00
  9    9    4      O    8   --   1.31516162E+02  9.28082533E+00  2.95524349E+00  7.26157658E+00
  10   10   9      O    8   --   1.23137668E+02  9.22265575E+00 -8.10613949E-01  7.25141181E+00
  11   11   6      O    8   --   9.49494738E+01  9.34279623E+00  1.26810090E+00  7.33926034E+00
  12   12   10     O    8   --   1.13039270E+02  9.32499349E+00 -5.13388547E+00  7.26681605E+00
  13   13   7      O    8   --   9.79018488E+01  9.29548788E+00 -6.02665431E-02  7.33748921E+00
  14   14   11     O    8   --   9.93973075E+01  9.35941965E+00  1.37751984E+00  7.33709788E+00
  15   15   12     O    8   --   9.60193655E+01  9.28973414E+00  1.84163439E-02  7.33364807E+00
  16   16   2      O    8   --   1.39673778E+02  9.36120825E+00  1.60138429E+00  7.30536024E+00
  17   17   10     O    8   --   1.13039270E+02  9.32499349E+00 -5.13388547E+00  7.26681605E+00
  18   18   8      O    8   --   1.10080418E+02  9.22431135E+00  1.86673735E+00  7.24536521E+00
  19   19   11     O    8   --   9.93973075E+01  9.35941965E+00  1.37751984E+00  7.33709788E+00
  20   20   1      O    8   --   1.52501253E+02  9.26708963E+00  5.06099126E-01  7.28781425E+00
  21   21   12     O    8   --   9.60193655E+01  9.28973414E+00  1.84163438E-02  7.33364807E+00
  22   22   3      O    8   --   9.52791628E+01  9.39661299E+00  1.44695580E+00  7.34059838E+00
  23   23   5      O    8   --   9.46275167E+01  9.41606393E+00 -3.96347498E-01  7.34286929E+00
  24   24   9      O    8   --   1.23137668E+02  9.22265575E+00 -8.10613948E-01  7.25141181E+00
  25   25   13     Na   11  --   7.52509455E+01  1.01752762E+01  4.79391213E-02  6.12921410E+00
  26   26   14     K    19  --   1.57055456E+02  1.93281697E+01 -3.69533438E+00  8.12686982E+00
  27   27   15     K    19  --   1.59050851E+02  2.02526587E+01 -8.75778103E-01  8.13792437E+00
  28   28   16     Ca   20  --   8.20668034E+01  1.85412722E+01 -4.20901458E-03  8.40740364E+00
  29   29   17     Ca   20  --   8.46041705E+01  1.82883270E+01  1.69322731E-01  8.40300420E+00
  30   30   18     Ca   20  --   8.23468367E+01  1.81847325E+01  1.03044537E+00  8.41430099E+00
  31   31   16     Ca   20  --   8.20668034E+01  1.85412722E+01 -4.20901455E-03  8.40740364E+00
  32   32   17     Ca   20  --   8.46041705E+01  1.82883270E+01  1.69322731E-01  8.40300420E+00
  33   33   18     Ca   20  --   8.23468367E+01  1.81847325E+01  1.03044537E+00  8.41430099E+00
  34   34   19     Cu   29  --   1.41396709E+02  2.70244338E+01  6.59003758E-01  1.04108674E+01
  35   35   20     Ta   73  --   6.43026846E+01  6.83126312E+01 -3.24012138E-01  1.01031330E+01
  36   36   21     Ta   73  --   6.50855914E+01  7.29014538E+01 -4.90982259E+00  1.01403975E+01
  37   37   22     Ta   73  --   6.73441346E+01  6.55502402E+01  5.30930893E-02  1.01437534E+01
  38   38   20     Ta   73  --   6.43026846E+01  6.83126312E+01 -3.24012138E-01  1.01031330E+01
  39   39   21     Ta   73  --   6.50855914E+01  7.29014538E+01 -4.90982259E+00  1.01403975E+01
  40   40   22     Ta   73  --   6.73441346E+01  6.55502402E+01  5.30930893E-02  1.01437534E+01
  41   41   23     Tl   81  --   1.86593964E+02  1.27565528E+02  2.55712796E+00  1.43326980E+01
  42   42   24     Tl   81  --   1.96982035E+02  8.37133723E+01 -1.28061578E-03  1.43398281E+01
------------------------------------------------------------------------------------------------
  Sum                            4.50407685E+03  1.03517915E+03  6.23153482E-12  3.48000002E+02
```

critic2 took 7.3 s, reading the grids included, with 16 threads (AMD EPYC).

Then they were found with those settings in the hybrid HSE06.

```
       N       E                     dE             d eps       ncg     rms          rms(c)
DAV:   1    -0.441622332991E+03   -0.44162E+03   -0.96969E+00  3464   0.146E+01    0.237E+02
DAV:   2    -0.441719619951E+03   -0.97287E-01   -0.11121E+00  3952   0.724E+00    0.241E+02
DAV:   3    -0.441715074610E+03    0.45453E-02   -0.21062E-01  4328   0.212E+00    0.228E+02
DAV:   4    -0.441712144322E+03    0.29303E-02   -0.42243E-02  3680   0.991E-01    0.189E+02
DAV:   5    -0.441713660592E+03   -0.15163E-02   -0.16588E-02  3416   0.451E-01    0.156E+02
DAV:   6    -0.441715662556E+03   -0.20020E-02   -0.39886E-03  1944   0.300E-01    0.123E+02
DAV:   7    -0.441717221889E+03   -0.15593E-02   -0.30665E-03  1840   0.280E-01    0.972E+01
DAV:   8    -0.441718437993E+03   -0.12161E-02   -0.25007E-03  1920   0.278E-01    0.777E+01
DAV:   9    -0.441719342892E+03   -0.90490E-03   -0.18473E-03  1808   0.260E-01    0.623E+01
DAV:  10    -0.441719927369E+03   -0.58448E-03   -0.95868E-04  1560   0.245E-01    0.479E+01
DAV:  11    -0.441720416242E+03   -0.48887E-03   -0.19070E-03  1608   0.237E-01    0.404E+01
DAV:  12    -0.441720759568E+03   -0.34333E-03   -0.78322E-04  1480   0.220E-01    0.315E+01
DAV:  13    -0.441720988057E+03   -0.22849E-03   -0.67963E-04  1440   0.208E-01    0.248E+01
DAV:  14    -0.441721157481E+03   -0.16942E-03   -0.61702E-04  1440   0.204E-01
   1 F= -.44172116E+03 E0= -.44172116E+03  d E =-.971781E-61
```

```
* Integrated atomic properties
# Integrable properties 1 to 4
# Id   cp   ncp   Name  Z   mult     Volume            Pop             Lap          electrons
  1    1    1      O    8   --   1.52768242E+02  9.28229258E+00  5.23410945E-01  7.30298486E+00
  2    2    2      O    8   --   1.39590982E+02  9.37604543E+00  1.47386382E+00  7.32003908E+00
  3    3    3      O    8   --   9.53350536E+01  9.41365447E+00  1.57301184E+00  7.35759265E+00
  4    4    4      O    8   --   1.32070961E+02  9.30136252E+00  2.53568128E+00  7.28247889E+00
  5    5    5      O    8   --   9.47614707E+01  9.43358812E+00 -4.69870351E-01  7.36040432E+00
  6    6    6      O    8   --   9.50920085E+01  9.36059804E+00  1.30455940E+00  7.35704161E+00
  7    7    7      O    8   --   9.79642966E+01  9.31283699E+00  2.14586729E-01  7.35473391E+00
  8    8    8      O    8   --   1.10744885E+02  9.24166634E+00  1.77890246E+00  7.26250832E+00
  9    9    4      O    8   --   1.32070962E+02  9.30136246E+00  2.53564024E+00  7.28247903E+00
  10   10   9      O    8   --   1.23596170E+02  9.24354664E+00 -6.40829039E-01  7.27242329E+00
  11   11   6      O    8   --   9.50920097E+01  9.36059811E+00  1.30456104E+00  7.35704161E+00
  12   12   10     O    8   --   1.13531456E+02  9.34547474E+00 -5.94559921E+00  7.28745295E+00
  13   13   7      O    8   --   9.79642957E+01  9.31283681E+00  2.14584882E-01  7.35473386E+00
  14   14   11     O    8   --   9.94617682E+01  9.37652125E+00  1.17847532E+00  7.35407471E+00
  15   15   12     O    8   --   9.60245027E+01  9.30684149E+00 -1.16513558E-01  7.35076075E+00
  16   16   2      O    8   --   1.39590984E+02  9.37604571E+00  1.47386360E+00  7.32003929E+00
  17   17   10     O    8   --   1.13531453E+02  9.34547496E+00 -5.94558875E+00  7.28745305E+00
  18   18   8      O    8   --   1.10744885E+02  9.24166638E+00  1.77890544E+00  7.26250840E+00
  19   19   11     O    8   --   9.94617669E+01  9.37652104E+00  1.17848056E+00  7.35407463E+00
  20   20   1      O    8   --   1.52768239E+02  9.28229242E+00  5.23409624E-01  7.30298476E+00
  21   21   12     O    8   --   9.60245042E+01  9.30684146E+00 -1.16513853E-01  7.35076070E+00
  22   22   3      O    8   --   9.53350524E+01  9.41365430E+00  1.57300066E+00  7.35759260E+00
  23   23   5      O    8   --   9.47614701E+01  9.43358797E+00 -4.69869325E-01  7.36040429E+00
  24   24   9      O    8   --   1.23596176E+02  9.24354662E+00 -6.40800151E-01  7.27242339E+00
  25   25   13     Na   11  --   7.59570582E+01  1.01772894E+01  1.63321391E-01  6.13113128E+00
  26   26   14     K    19  --   1.57516584E+02  1.93245009E+01 -4.30432790E+00  8.12357866E+00
  27   27   15     K    19  --   1.60320417E+02  2.02486826E+01 -1.04822802E+00  8.13445566E+00
  28   28   16     Ca   20  --   8.17537898E+01  1.85251086E+01  3.94899614E-01  8.39140644E+00
  29   29   17     Ca   20  --   8.42363702E+01  1.82724466E+01 -2.92769722E-01  8.38736186E+00
  30   30   18     Ca   20  --   8.19895595E+01  1.81680274E+01  1.08738370E+00  8.39778356E+00
  31   31   16     Ca   20  --   8.17537882E+01  1.85251086E+01  3.94903700E-01  8.39140647E+00
  32   32   17     Ca   20  --   8.42363695E+01  1.82724466E+01 -2.92770355E-01  8.38736187E+00
  33   33   18     Ca   20  --   8.19895566E+01  1.81680272E+01  1.08738590E+00  8.39778358E+00
  34   34   19     Cu   29  --   1.39313505E+02  2.70392800E+01  1.02257005E+00  1.04249717E+01
  35   35   20     Ta   73  --   6.39345992E+01  6.82668846E+01 -3.28455784E-01  1.00566464E+01
  36   36   21     Ta   73  --   6.47619148E+01  7.28580782E+01 -5.01515374E+00  1.00959600E+01
  37   37   22     Ta   73  --   6.69402878E+01  6.55059370E+01  5.49782174E-02  1.00989345E+01
  38   38   20     Ta   73  --   6.39346063E+01  6.82668824E+01 -3.28458434E-01  1.00566466E+01
  39   39   21     Ta   73  --   6.47619186E+01  7.28580784E+01 -5.01514857E+00  1.00959603E+01
  40   40   22     Ta   73  --   6.69403010E+01  6.55059359E+01  5.49781067E-02  1.00989352E+01
  41   41   23     Tl   81  --   1.85702833E+02  1.27529329E+02  1.68838786E+00  1.42980356E+01
  42   42   24     Tl   81  --   1.96149798E+02  8.36787854E+01  3.85715040E+00  1.43066509E+01
------------------------------------------------------------------------------------------------
  Sum                            4.50407685E+03  1.03517969E+03  1.14819265E-11  3.48000002E+02
```

The error bar is the root of the sum of the squares of the two changes in each element's mean. It covers the settings and the choice between these two functionals, and not the choice of how to divide space.

| Element | First run (e) | Lighter settings (e) | HSE06 (e) | ± |
| --- | --- | --- | --- | --- |
| K | +0.866 | +0.868 | +0.871 | 0.004 |
| Na | +0.871 | +0.871 | +0.869 | 0.002 |
| Ca | +1.592 | +1.592 | +1.608 | 0.016 |
| Ta | +2.876 | +2.871 | +2.916 | 0.046 |
| Tl | +0.665 | +0.664 | +0.698 | 0.034 |
| Cu | +0.590 | +0.589 | +0.575 | 0.014 |
| O | -1.305 | -1.304 | -1.322 | 0.018 |

Hirshfeld's rule divides space otherwise. It shares the density at each point among the atoms in proportion to their free, neutral densities, and usually gives smaller charges. Here it was applied to the smooth valence density of the first run.

```
* Integrated atomic properties
# Integrable properties 1 to 4
# Id   cp   ncp   Name  Z   mult     Volume            Pop             Lap          electrons
  1    1    1      O    8   --   7.05216651E+01  8.42967939E+00 -2.23701008E+00  6.38185962E+00
  2    2    2      O    8   --   6.81535519E+01  8.40477814E+00 -2.27721219E+00  6.39180433E+00
  3    3    3      O    8   --   5.33960049E+01  8.31182056E+00 -2.71628700E+00  6.32073459E+00
  4    4    4      O    8   --   6.56581500E+01  8.37567271E+00 -2.30143658E+00  6.36794251E+00
  5    5    5      O    8   --   5.36860626E+01  8.35937241E+00 -2.69742179E+00  6.32733575E+00
  6    6    6      O    8   --   5.38653576E+01  8.34751354E+00 -2.69199932E+00  6.32647141E+00
  7    7    7      O    8   --   5.39910528E+01  8.32892885E+00 -2.69649425E+00  6.32333371E+00
  8    8    8      O    8   --   5.87985123E+01  8.37035756E+00 -2.15487235E+00  6.34053858E+00
  9    9    4      O    8   --   6.56581500E+01  8.37567271E+00 -2.30143658E+00  6.36794251E+00
  10   10   9      O    8   --   6.61059136E+01  8.38182063E+00 -2.21750892E+00  6.38164846E+00
  11   11   6      O    8   --   5.38653576E+01  8.34751354E+00 -2.69199932E+00  6.32647141E+00
  12   12   10     O    8   --   6.30303943E+01  8.39621019E+00 -2.27905889E+00  6.38196276E+00
  13   13   7      O    8   --   5.39910528E+01  8.32892885E+00 -2.69649425E+00  6.32333371E+00
  14   14   11     O    8   --   5.42601290E+01  8.32671101E+00 -2.69873825E+00  6.31938118E+00
  15   15   12     O    8   --   5.32409349E+01  8.31951355E+00 -2.71363962E+00  6.31466279E+00
  16   16   2      O    8   --   6.81535519E+01  8.40477814E+00 -2.27721219E+00  6.39180433E+00
  17   17   10     O    8   --   6.30303943E+01  8.39621019E+00 -2.27905889E+00  6.38196276E+00
  18   18   8      O    8   --   5.87985123E+01  8.37035756E+00 -2.15487235E+00  6.34053858E+00
  19   19   11     O    8   --   5.42601290E+01  8.32671101E+00 -2.69873825E+00  6.31938118E+00
  20   20   1      O    8   --   7.05216651E+01  8.42967939E+00 -2.23701008E+00  6.38185962E+00
  21   21   12     O    8   --   5.32409349E+01  8.31951355E+00 -2.71363962E+00  6.31466279E+00
  22   22   3      O    8   --   5.33960049E+01  8.31182056E+00 -2.71628700E+00  6.32073459E+00
  23   23   5      O    8   --   5.36860626E+01  8.35937241E+00 -2.69742179E+00  6.32733575E+00
  24   24   9      O    8   --   6.61059136E+01  8.38182063E+00 -2.21750892E+00  6.38164846E+00
  25   25   13     Na   11  --   1.59468625E+02  1.06604537E+01  1.22590941E+00  6.66452406E+00
  26   26   14     K    19  --   2.11920965E+02  1.91847598E+01  1.44457470E+00  8.58513563E+00
  27   27   15     K    19  --   2.12482220E+02  1.82152209E+01  1.47071004E+00  8.60726533E+00
  28   28   16     Ca   20  --   1.71684437E+02  1.91705651E+01  3.81344093E+00  9.65626230E+00
  29   29   17     Ca   20  --   1.81412743E+02  2.01488410E+01  3.74042564E+00  9.63252820E+00
  30   30   18     Ca   20  --   1.75415727E+02  2.00299234E+01  3.77485869E+00  9.64285416E+00
  31   31   16     Ca   20  --   1.71684437E+02  1.91705651E+01  3.81344093E+00  9.65626230E+00
  32   32   17     Ca   20  --   1.81412743E+02  2.01488410E+01  3.74042564E+00  9.63252820E+00
  33   33   18     Ca   20  --   1.75415727E+02  2.00299234E+01  3.77485869E+00  9.64285416E+00
  34   34   19     Cu   29  --   1.32942672E+02  2.80737641E+01  2.25981671E-01  1.07240575E+01
  35   35   20     Ta   73  --   1.45534732E+02  6.86955435E+01  5.21299255E+00  1.23284472E+01
  36   36   21     Ta   73  --   1.45898899E+02  7.05109598E+01  5.11594026E+00  1.23517003E+01
  37   37   22     Ta   73  --   1.55870016E+02  7.87642867E+01  4.99269991E+00  1.23218750E+01
  38   38   20     Ta   73  --   1.45534732E+02  6.86955435E+01  5.21299255E+00  1.23284472E+01
  39   39   21     Ta   73  --   1.45898899E+02  7.05109598E+01  5.11594026E+00  1.23517003E+01
  40   40   22     Ta   73  --   1.55870016E+02  7.87642867E+01  4.99269991E+00  1.23218750E+01
  41   41   23     Tl   81  --   1.99910377E+02  8.51802660E+01  9.26113780E-01  1.46103638E+01
  42   42   24     Tl   81  --   2.06303428E+02  1.11568707E+02  7.69352933E-01  1.45859676E+01
------------------------------------------------------------------------------------------------
  Sum                            4.50407685E+03  1.02822817E+03 -3.72911746E-09  3.48000000E+02
```

critic2 took 43.2 s, reading the grids included, with 16 threads (AMD EPYC).

| Element | Valence | Mean N | Hirshfeld charge (e) | Bader charge (e) |
| --- | --- | --- | --- | --- |
| K | 9 | 8.596 | +0.404 | +0.866 |
| Na | 7 | 6.665 | +0.335 | +0.871 |
| Ca | 10 | 9.644 | +0.356 | +1.592 |
| Ta | 13 | 12.334 | +0.666 | +2.876 |
| Tl | 15 | 14.598 | +0.402 | +0.665 |
| Cu | 11 | 10.724 | +0.276 | +0.590 |
| O | 6 | 6.348 | -0.348 | -1.305 |

The nominal charges are oxidation states that were assumed with the composition, and not calculated, so they need not be this structure's. Against them the mean Bader charges are K +0.87 for +1 (87%), Na +0.87 for +1 (87%), Ca +1.59 for +2 (80%), Ta +2.88 for +5 (58%), Tl +0.67 for +1 (67%), Cu +0.59 for +1 (59%) and O -1.31 for -2 (65%).

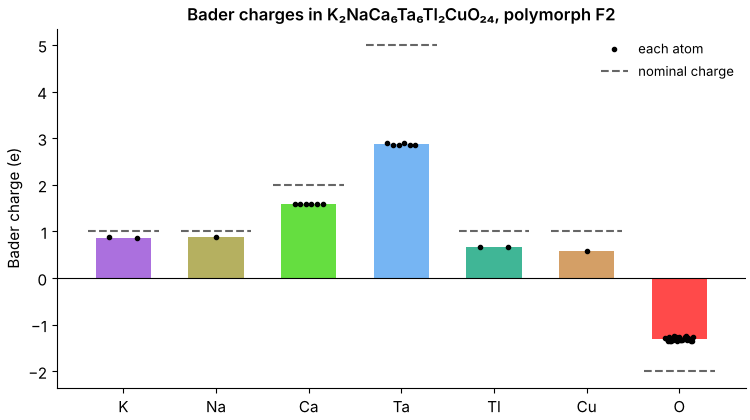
The Bader charge of each atom (dots) and each element's mean (bars), with the assumed nominal charges (dashed).

Neighbours are pairs with no third atom in the sphere that they span, and within 1.2 times either atom's nearest distance, with each distance scaled by the two covalent radii. A contact with under a fifth of the density of the densest one between the same elements is left out, as is one whose line dips twice. Along each pair's straight line the density of all electrons was interpolated, and its least value found. That lies close to the bond critical point of an unbent bond. It is low where closed shells touch, and higher where electrons are shared. Its place divides the distance into two radii.

| Pair | Distance (Å) | In the cell | Least density (e/Å³) | First radius (Å) | Second radius (Å) |
| --- | --- | --- | --- | --- | --- |
| Cu–O8 | 1.787 | 2 | 0.912 | 0.88 | 0.91 |
| Ta2–O9 | 1.858 | 2 | 1.237 | 0.98 | 0.87 |
| Ta3–O1 | 1.870 | 2 | 1.198 | 0.99 | 0.88 |
| Ta3–O2 | 1.882 | 2 | 1.162 | 1.00 | 0.88 |
| Ta1–O10 | 1.884 | 2 | 1.155 | 1.00 | 0.89 |
| Ta2–O4 | 1.905 | 2 | 1.100 | 1.01 | 0.90 |
| Ta1–O8 | 1.936 | 2 | 0.994 | 1.03 | 0.91 |
| Ta1–O7 | 1.957 | 2 | 0.973 | 1.04 | 0.92 |
| Ta3–O11 | 1.967 | 2 | 0.949 | 1.02 | 0.94 |
| Ta1–O6 | 1.968 | 2 | 0.949 | 1.02 | 0.94 |
| Ta2–O5 | 1.969 | 2 | 0.946 | 1.02 | 0.95 |
| Ta2–O3 | 1.976 | 2 | 0.928 | 1.03 | 0.95 |
| Ta3–O12 | 1.997 | 2 | 0.881 | 1.04 | 0.96 |
| Ta1–O12 | 2.109 | 2 | 0.667 | 1.10 | 1.01 |
| Ta1–O3 | 2.186 | 2 | 0.554 | 1.14 | 1.05 |
| Ta2–O11 | 2.186 | 2 | 0.551 | 1.14 | 1.05 |
| Ta3–O5 | 2.224 | 2 | 0.503 | 1.16 | 1.07 |
| Ta3–O6 | 2.228 | 2 | 0.500 | 1.16 | 1.07 |
| Ta2–O7 | 2.236 | 2 | 0.488 | 1.16 | 1.07 |
| Tl1–O4 | 2.401 | 2 | 0.357 | 1.27 | 1.13 |
| Tl2–O10 | 2.588 | 2 | 0.239 | 1.37 | 1.22 |
| Ca2–O9 | 2.263 | 2 | 0.328 | 1.13 | 1.13 |
| Ca1–O8 | 2.266 | 2 | 0.325 | 1.13 | 1.13 |
| Ca3–O7 | 2.270 | 2 | 0.315 | 1.14 | 1.14 |
| Ca2–O4 | 2.278 | 2 | 0.316 | 1.14 | 1.14 |
| Ca3–O3 | 2.281 | 2 | 0.308 | 1.14 | 1.14 |
| Ca1–O10 | 2.283 | 2 | 0.313 | 1.14 | 1.14 |
| Ca3–O1 | 2.286 | 2 | 0.311 | 1.14 | 1.14 |
| Ca1–O11 | 2.289 | 2 | 0.301 | 1.14 | 1.14 |
| Ca1–O5 | 2.291 | 2 | 0.301 | 1.15 | 1.15 |
| Ca2–O12 | 2.307 | 2 | 0.288 | 1.15 | 1.15 |
| Ca2–O6 | 2.309 | 2 | 0.286 | 1.15 | 1.15 |
| Ca3–O2 | 2.314 | 2 | 0.292 | 1.16 | 1.16 |
| Ca3–O6 | 2.392 | 2 | 0.243 | 1.20 | 1.20 |
| Ca3–O5 | 2.396 | 2 | 0.241 | 1.20 | 1.20 |
| Ca1–O12 | 2.400 | 2 | 0.238 | 1.20 | 1.20 |
| Ca1–O3 | 2.415 | 2 | 0.229 | 1.21 | 1.21 |
| Ca2–O7 | 2.417 | 2 | 0.229 | 1.21 | 1.21 |
| Ca2–O11 | 2.463 | 2 | 0.205 | 1.23 | 1.23 |
| Tl2–Cu | 2.842 | 1 | 0.206 | 1.51 | 1.34 |
| Tl1–Cu | 2.858 | 1 | 0.206 | 1.54 | 1.31 |
| Tl1–Tl2 | 3.158 | 1 | 0.170 | 1.61 | 1.55 |
| Na–O1 | 2.260 | 2 | 0.173 | 1.02 | 1.24 |
| Na–O2 | 2.311 | 2 | 0.155 | 1.04 | 1.27 |
| K2–O10 | 2.651 | 2 | 0.137 | 1.35 | 1.30 |
| K1–O9 | 2.678 | 2 | 0.130 | 1.37 | 1.31 |
| K2–O2 | 2.777 | 2 | 0.106 | 1.42 | 1.36 |
| K1–O4 | 3.103 | 2 | 0.057 | 1.55 | 1.55 |
| K2–Cu | 3.416 | 1 | 0.039 | 1.64 | 1.78 |
| K1–Tl1 | 3.529 | 1 | 0.037 | 1.62 | 1.91 |
| Ca2–Tl2 | 3.769 | 2 | 0.030 | 1.66 | 2.11 |
| Ca1–Tl1 | 3.892 | 2 | 0.025 | 1.67 | 2.22 |
| K2–Na | 3.346 | 1 | 0.025 | 1.84 | 1.51 |
| K1–Na | 3.572 | 1 | 0.014 | 1.93 | 1.64 |
| K1–Na | 4.071 | 1 | 0.008 | 2.04 | 2.04 |
| K1–Ca3 | 3.700 | 2 | 0.016 | 1.89 | 1.81 |
| K1–K2 | 4.439 | 1 | 0.006 | 2.13 | 2.31 |

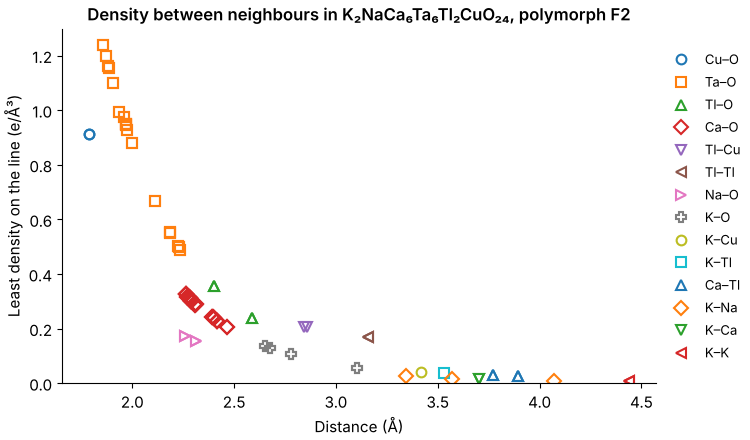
The least electron density on the straight line between each pair of neighbours, against their distance.

This is the density in e/Å³ along the densest contact of each pair of elements, against the share of the way from the first atom to the second.

| Share | Cu–O, 1.79 Å | Ta–O, 1.86 Å | Tl–O, 2.40 Å | Ca–O, 2.26 Å | Tl–Cu, 2.84 Å | Tl–Tl, 3.16 Å | Na–O, 2.26 Å | K–O, 2.65 Å | K–Cu, 3.42 Å | K–Tl, 3.53 Å | Ca–Tl, 3.77 Å | K–Na, 3.35 Å | K–Ca, 3.70 Å | K–K, 4.44 Å |
| --- | --- | --- | --- | --- | --- | --- | --- | --- | --- | --- | --- | --- | --- | --- |
| 0.15 | 42.6 | 122 | 35.9 | 7.87 | 21.1 | 15.9 | 12.1 | 5 | 3.71 | 3.55 | 3.7 | 3.8 | 3.31 | 2.21 |
| 0.20 | 24.4 | 37 | 15.3 | 5.3 | 8.99 | 6.06 | 5.13 | 3.53 | 2.05 | 1.84 | 1.44 | 2.16 | 1.6 | 0.778 |
| 0.25 | 11.7 | 14.6 | 7.44 | 3.62 | 3.71 | 2.3 | 2.11 | 2.21 | 0.912 | 0.78 | 0.478 | 0.987 | 0.643 | 0.243 |
| 0.30 | 5.35 | 7.59 | 3.48 | 2.12 | 1.62 | 0.987 | 0.88 | 1.2 | 0.377 | 0.307 | 0.156 | 0.415 | 0.243 | 0.0754 |
| 0.35 | 2.56 | 4.3 | 1.68 | 1.16 | 0.788 | 0.497 | 0.396 | 0.616 | 0.155 | 0.123 | 0.0597 | 0.172 | 0.093 | 0.025 |
| 0.40 | 1.41 | 2.54 | 0.873 | 0.637 | 0.439 | 0.29 | 0.217 | 0.316 | 0.0704 | 0.0566 | 0.0336 | 0.0765 | 0.0386 | 0.0107 |
| 0.45 | 0.994 | 1.65 | 0.519 | 0.397 | 0.281 | 0.199 | 0.173 | 0.181 | 0.0427 | 0.038 | 0.0301 | 0.0404 | 0.0204 | 0.00697 |
| 0.50 | 0.915 | 1.29 | 0.378 | 0.328 | 0.216 | 0.17 | 0.205 | 0.138 | 0.0406 | 0.0416 | 0.0378 | 0.0281 | 0.0158 | 0.00659 |
| 0.55 | 1.05 | 1.26 | 0.363 | 0.373 | 0.209 | 0.188 | 0.299 | 0.157 | 0.0538 | 0.0643 | 0.0591 | 0.0251 | 0.0177 | 0.00782 |
| 0.60 | 1.36 | 1.48 | 0.451 | 0.525 | 0.251 | 0.271 | 0.471 | 0.237 | 0.0865 | 0.118 | 0.105 | 0.0274 | 0.0281 | 0.0121 |
| 0.65 | 1.88 | 1.94 | 0.667 | 0.823 | 0.378 | 0.476 | 0.778 | 0.403 | 0.151 | 0.241 | 0.205 | 0.0396 | 0.0624 | 0.0262 |
| 0.70 | 2.67 | 2.69 | 1.1 | 1.36 | 0.7 | 0.973 | 1.32 | 0.734 | 0.292 | 0.538 | 0.433 | 0.0875 | 0.174 | 0.0751 |
| 0.75 | 3.79 | 3.8 | 1.87 | 2.26 | 1.6 | 2.31 | 2.23 | 1.39 | 0.67 | 1.35 | 1.03 | 0.265 | 0.53 | 0.24 |
| 0.80 | 5.22 | 5.26 | 3.19 | 3.71 | 4.55 | 6.08 | 3.69 | 2.59 | 1.92 | 3.83 | 2.89 | 0.928 | 1.56 | 0.773 |
| 0.85 | 7.14 | 7.14 | 5.16 | 5.74 | 14.6 | 15.8 | 5.72 | 4.61 | 7.22 | 11.4 | 9.16 | 3.46 | 3.85 | 2.21 |

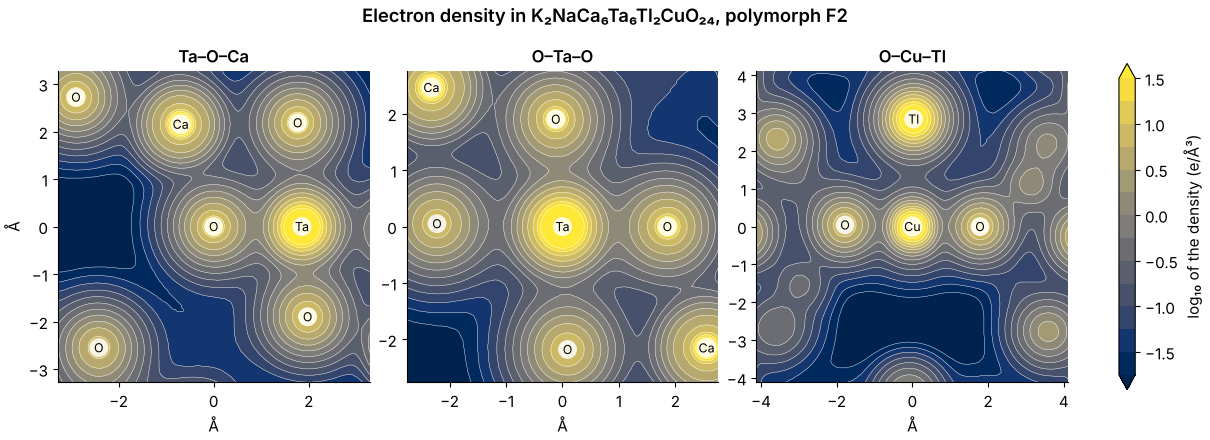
The density of all electrons in planes through Ta–O–Ca, O–Ta–O and O–Cu–Tl, with contours a quarter of a decade apart. Atoms within 0.35 Å of a plane are labelled.

The electron localisation function, ELF, is near 1 where electrons pair, 0.5 in a uniform gas, and near 0 between closed shells. It was found from the smooth valence orbitals on a grid of 40×64×64 points, so it is only qualitative near a nucleus, and means nothing inside the cores. These are its values along the same lines.

| Share | Cu–O | Ta–O | Tl–O | Ca–O | Tl–Cu | Tl–Tl | Na–O | K–O | K–Cu | K–Tl | Ca–Tl | K–Na | K–Ca | K–K |
| --- | --- | --- | --- | --- | --- | --- | --- | --- | --- | --- | --- | --- | --- | --- |
| 0.25 | 0.02 | 0.84 | 0.14 | 0.85 | 0.19 | 0.27 | 0.31 | 0.87 | 0.85 | 0.83 | 0.66 | 0.84 | 0.82 | 0.68 |
| 0.30 | 0.05 | 0.81 | 0.18 | 0.84 | 0.33 | 0.39 | 0.29 | 0.85 | 0.72 | 0.66 | 0.22 | 0.72 | 0.66 | 0.33 |
| 0.35 | 0.09 | 0.72 | 0.27 | 0.70 | 0.40 | 0.40 | 0.14 | 0.73 | 0.37 | 0.24 | 0.03 | 0.39 | 0.31 | 0.05 |
| 0.40 | 0.12 | 0.53 | 0.30 | 0.38 | 0.36 | 0.34 | 0.04 | 0.37 | 0.07 | 0.03 | 0.01 | 0.09 | 0.05 | 0.01 |
| 0.45 | 0.16 | 0.34 | 0.23 | 0.13 | 0.27 | 0.26 | 0.03 | 0.10 | 0.02 | 0.01 | 0.02 | 0.02 | 0.01 | 0.00 |
| 0.50 | 0.29 | 0.28 | 0.14 | 0.09 | 0.20 | 0.19 | 0.14 | 0.03 | 0.03 | 0.02 | 0.06 | 0.01 | 0.01 | 0.00 |
| 0.55 | 0.52 | 0.39 | 0.17 | 0.23 | 0.18 | 0.20 | 0.45 | 0.10 | 0.10 | 0.09 | 0.18 | 0.01 | 0.01 | 0.00 |
| 0.60 | 0.74 | 0.60 | 0.37 | 0.51 | 0.20 | 0.27 | 0.70 | 0.35 | 0.20 | 0.20 | 0.37 | 0.01 | 0.01 | 0.01 |
| 0.65 | 0.83 | 0.76 | 0.62 | 0.74 | 0.21 | 0.37 | 0.80 | 0.67 | 0.25 | 0.31 | 0.42 | 0.01 | 0.05 | 0.03 |
| 0.70 | 0.83 | 0.81 | 0.78 | 0.83 | 0.24 | 0.38 | 0.84 | 0.80 | 0.24 | 0.38 | 0.46 | 0.03 | 0.30 | 0.23 |
| 0.75 | 0.79 | 0.79 | 0.83 | 0.85 | 0.24 | 0.26 | 0.85 | 0.85 | 0.25 | 0.34 | 0.42 | 0.20 | 0.70 | 0.64 |

| Pair | Mean ELF where the density is least |
| --- | --- |
| Cu–O | 0.25 |
| Ta–O | 0.27 |
| Tl–O | 0.12 |
| Ca–O | 0.08 |
| Tl–Cu | 0.19 |
| Tl–Tl | 0.19 |
| Na–O | 0.03 |
| K–O | 0.03 |
| K–Cu | 0.02 |
| K–Tl | 0.01 |
| Ca–Tl | 0.01 |
| K–Na | 0.01 |
| K–Ca | 0.01 |
| K–K | 0.00 |

Its maxima above 0.6 that lie over 0.45 Å from every nucleus mark bonding pairs, lone pairs, or the closed outer shell of an anion or a cation. One this close to a heavy atom can lie inside its core. In a void with almost no density the function is unreliable. Those over 0.5 Å beyond the nearest atom's covalent radius aren't listed. This is the highest beside each site.

| Nearest site | ELF | Fractional position | Distance (Å) | Next nearest | Its distance (Å) |
| --- | --- | --- | --- | --- | --- |
| K1 | 0.88 | 0.575 0.469 0.469 | 0.66 | O9 | 2.44 |
| K2 | 0.88 | 0.175 0.844 0.828 | 0.67 | O10 | 2.52 |
| Ca2 | 0.87 | 0.125 0.438 0.141 | 0.62 | O6 | 2.09 |
| Ca1 | 0.87 | 0.500 0.188 0.875 | 0.59 | O5 | 1.99 |
| Ta3 | 0.87 | 0.300 0.453 0.797 | 0.48 | O12 | 1.70 |
| Ta2 | 0.87 | 0.675 0.188 0.531 | 0.47 | O3 | 1.69 |
| Ca3 | 0.87 | 0.800 0.453 0.781 | 0.59 | O3 | 1.92 |
| O9 | 0.87 | 0.375 0.250 0.422 | 0.63 | Ca2 | 2.07 |
| Ta1 | 0.87 | 0.975 0.781 0.125 | 0.54 | O7 | 1.64 |
| O10 | 0.86 | 0.250 0.062 0.891 | 0.61 | Ca1 | 2.11 |
| O8 | 0.86 | 0.700 0.125 0.875 | 0.60 | Ca1 | 1.68 |
| O1 | 0.86 | 0.575 0.719 0.547 | 0.61 | Ca3 | 2.20 |
| O4 | 0.86 | 0.950 0.234 0.438 | 0.63 | Ca2 | 1.82 |
| O12 | 0.86 | 0.250 0.266 0.672 | 0.61 | Ca2 | 1.81 |
| O2 | 0.86 | 0.050 0.594 0.766 | 0.63 | Ca3 | 2.17 |
| O11 | 0.86 | 0.375 0.641 0.062 | 0.60 | Ca1 | 1.80 |
| O3 | 0.86 | 0.725 0.312 0.734 | 0.61 | Ca3 | 1.72 |
| O7 | 0.86 | 0.925 0.016 0.578 | 0.59 | Ca3 | 1.80 |
| O5 | 0.86 | 0.550 0.938 0.328 | 0.61 | Ca1 | 1.75 |
| O6 | 0.86 | 0.075 0.984 0.391 | 0.58 | Ca2 | 1.75 |

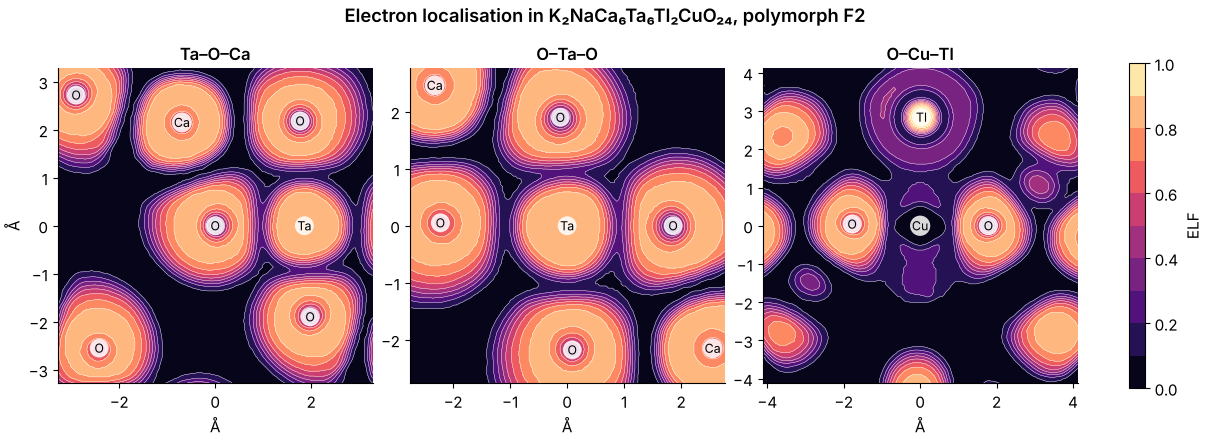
The electron localisation function of the valence electrons in planes through Ta–O–Ca, O–Ta–O and O–Cu–Tl. Atoms within 0.35 Å of a plane are labelled, and values inside their cores mean nothing. Any specks or ragged edges where the density is low are numerical noise.

VASP averages an electron's electrostatic energy in the smooth density over a small sphere round each nucleus. Between atoms of one element, a lower energy tends to bind the core electrons more tightly. It isn't a core level, which also feels exchange and correlation, and the true shape of the atom's own shells inside its sphere. So calculated core levels can split by more or less. These are VASP's values in eV, with the atoms in order of atomic number.

```
 average (electrostatic) potential at core
       1-119.2032       2-119.2628       3-119.5645       4-119.3938       5-119.4732
       6-119.4961       7-119.5396       8-119.9941       9-119.3938      10-119.2427
      11-119.4961      12-119.4769      13-119.5396      14-119.5250      15-119.6441
      16-119.2628      17-119.4769      18-119.9941      19-119.5250      20-119.2032
      21-119.6441      22-119.5645      23-119.4732      24-119.2427      25 -48.9502
      26 -82.2220      27 -82.0839      28 -97.9672      29 -97.9672      30 -97.9047
      31 -97.9672      32 -97.9672      33 -97.9047      34 -60.3133      35 -96.9327
      36 -96.6858      37 -96.7009      38 -96.9327      39 -96.6858      40 -96.7009
      41 -54.5724      42 -54.6643
```

| Site | Energy at the core (eV) | Below the element's mean (eV) | Madelung potential of the Bader charges (V) | Of the nominal charges (V) |
| --- | --- | --- | --- | --- |
| K1 | -82.222 | +0.07 | -8.78 | -12.89 |
| K2 | -82.084 | -0.07 | -8.39 | -12.16 |
| Na | -48.950 | 0.00 | -10.44 | -14.89 |
| Ca1 | -97.967 | +0.02 | -16.41 | -21.48 |
| Ca2 | -97.967 | +0.02 | -16.63 | -21.94 |
| Ca3 | -97.905 | -0.04 | -16.52 | -21.91 |
| Ta1 | -96.933 | +0.16 | -30.11 | -48.69 |
| Ta2 | -96.686 | -0.09 | -29.91 | -48.92 |
| Ta3 | -96.701 | -0.07 | -29.77 | -48.71 |
| Tl1 | -54.572 | -0.05 | -7.04 | -11.07 |
| Tl2 | -54.664 | +0.05 | -6.49 | -10.22 |
| Cu | -60.313 | 0.00 | -8.87 | -15.01 |
| O1 | -119.203 | -0.28 | +14.67 | +22.58 |
| O2 | -119.263 | -0.22 | +14.99 | +22.76 |
| O3 | -119.564 | +0.08 | +16.83 | +27.24 |
| O4 | -119.394 | -0.09 | +13.76 | +22.08 |
| O5 | -119.473 | -0.01 | +16.90 | +27.62 |
| O6 | -119.496 | +0.01 | +16.87 | +27.49 |
| O7 | -119.540 | +0.05 | +16.86 | +27.32 |
| O8 | -119.994 | +0.51 | +14.66 | +24.12 |
| O9 | -119.243 | -0.24 | +14.16 | +22.69 |
| O10 | -119.477 | -0.01 | +14.72 | +23.53 |
| O11 | -119.525 | +0.04 | +16.84 | +27.56 |
| O12 | -119.644 | +0.16 | +17.00 | +27.70 |

The Madelung potentials are Ewald sums over point charges at the other nuclei. A higher one binds electrons more tightly, but it leaves out the atom's own charge and the shapes of its neighbours, so it need not follow small shifts. Their energy, E = ½ Σ qV, is -14.35 eV per atom with the Bader charges and -35.85 with the nominal ones.

## Thermal expansion and heat capacity of polymorph F2

The phonons here are calculated in the learned interatomic potential that was used for the structure search.

A harmonic crystal doesn't expand. A real one does because its frequencies change with strain, so that straining it can lower the phonons' free energy at the cost of some elastic energy. Two routes are taken. The first expands to first order about the static structure, which gives every direction. The second finds the least of the free energy over several volumes, which also gives the bulk modulus against temperature, but it keeps the static shape of the cell at each volume. Neither includes the change of frequency that the phonons' own amplitudes bring.

Polymorph F2's values are those of ordering F2-1 (Cm, 42 atoms) alone. It stands for 100% of the weight at 300 K, which is its own and that of any other orderings that weren't calculated and are assigned to it. It is periodic, so disorder among the sites isn't included.

### Polymorph F2

The ordering (Cm, 42 atoms) was taken from DFT and relaxed again in the learned potential, since phonons need a structure at rest in the forces that are used. Its volume went from 15.891 to 15.961 Å³ per atom, a change of 0.4%, and the furthest that an atom moved within the cell was 0.080 Å. The conventional cell is then a = 12.806, b = 16.338 and c = 6.719 Å, with α = 90.0°, β = 107.5° and γ = 90.0°.

The force constants come from moving each of the 42 atoms of the primitive cell by ±0.02 Å along three axes, in a supercell of 2562 atoms whose shortest repeat is 36.0 Å. On a mesh of 10×6×6 wave vectors, which avoids Γ, the frequencies reach 24.87 THz and average 9.97 THz. The lowest is 0.17 THz, so none on this mesh is imaginary.

The softest interpolated modes were calculated again in supercells that hold their wave vectors, which are given in the conventional cell's reciprocal axes.

| q | Atoms in the supercell | Lowest mode as interpolated (THz) | Calculated directly (THz) |
| --- | --- | --- | --- |
| (0, −2/5, 0) | 210 | 0.49i | 0.27 |

The mesh's modes are spread as follows, per atom of the crystal. Each mode is divided among the elements by their shares of its kinetic energy.

| Frequency (THz) | All | O | Na | K | Ca | Cu | Ta | Tl |
| --- | --- | --- | --- | --- | --- | --- | --- | --- |
| 0.00 to 0.83 | 0.0194 | 0.0018 | 0.0009 | 0.0055 | 0.0010 | 0.0005 | 0.0049 | 0.0049 |
| 0.83 to 1.66 | 0.1475 | 0.0085 | 0.0038 | 0.0289 | 0.0040 | 0.0028 | 0.0209 | 0.0785 |
| 1.66 to 2.49 | 0.1421 | 0.0178 | 0.0034 | 0.0156 | 0.0071 | 0.0059 | 0.0512 | 0.0411 |
| 2.49 to 3.32 | 0.1950 | 0.0260 | 0.0124 | 0.0228 | 0.0124 | 0.0200 | 0.0890 | 0.0126 |
| 3.32 to 4.15 | 0.1439 | 0.0197 | 0.0038 | 0.0461 | 0.0075 | 0.0157 | 0.0493 | 0.0017 |
| 4.15 to 4.97 | 0.1442 | 0.0382 | 0.0036 | 0.0095 | 0.0218 | 0.0050 | 0.0650 | 0.0010 |
| 4.97 to 5.80 | 0.1513 | 0.0480 | 0.0118 | 0.0058 | 0.0489 | 0.0029 | 0.0335 | 0.0004 |
| 5.80 to 6.63 | 0.1923 | 0.1033 | 0.0044 | 0.0050 | 0.0541 | 0.0053 | 0.0193 | 0.0010 |
| 6.63 to 7.46 | 0.1283 | 0.0549 | 0.0021 | 0.0017 | 0.0566 | 0.0016 | 0.0108 | 0.0005 |
| 7.46 to 8.29 | 0.1344 | 0.0448 | 0.0019 | 0.0008 | 0.0747 | 0.0012 | 0.0106 | 0.0004 |
| 8.29 to 9.12 | 0.1396 | 0.0598 | 0.0059 | 0.0003 | 0.0538 | 0.0017 | 0.0178 | 0.0002 |
| 9.12 to 9.95 | 0.1597 | 0.0996 | 0.0134 | 0.0002 | 0.0334 | 0.0019 | 0.0110 | 0.0001 |
| 9.95 to 10.78 | 0.1356 | 0.1122 | 0.0015 | 0.0001 | 0.0170 | 0.0008 | 0.0040 | 0.0001 |
| 10.78 to 11.61 | 0.1198 | 0.1033 | 0.0009 | 0.0001 | 0.0121 | 0.0002 | 0.0032 | 0.0001 |
| 11.61 to 12.44 | 0.1164 | 0.1021 | 0.0004 | 0.0001 | 0.0084 | 0.0005 | 0.0047 | 0.0001 |
| 12.44 to 13.27 | 0.0721 | 0.0645 | 0.0002 | 0.0001 | 0.0041 | 0.0003 | 0.0029 | 0.0001 |
| 13.27 to 14.10 | 0.0853 | 0.0796 | 0.0005 | 0.0001 | 0.0035 | 0.0002 | 0.0015 | 0.0000 |
| 14.10 to 14.92 | 0.1374 | 0.1317 | 0.0004 | 0.0000 | 0.0032 | 0.0003 | 0.0017 | 0.0000 |
| 14.92 to 15.75 | 0.0643 | 0.0600 | 0.0000 | 0.0000 | 0.0014 | 0.0012 | 0.0016 | 0.0000 |
| 15.75 to 16.58 | 0.0061 | 0.0054 | 0.0000 | 0.0000 | 0.0001 | 0.0000 | 0.0005 | 0.0000 |
| 16.58 to 17.41 | 0.0210 | 0.0193 | 0.0000 | 0.0000 | 0.0003 | 0.0000 | 0.0014 | 0.0000 |
| 17.41 to 18.24 | 0.0594 | 0.0558 | 0.0000 | 0.0000 | 0.0004 | 0.0001 | 0.0031 | 0.0000 |
| 18.24 to 19.07 | 0.0783 | 0.0738 | 0.0000 | 0.0000 | 0.0004 | 0.0000 | 0.0040 | 0.0000 |
| 19.07 to 19.90 | 0.1101 | 0.1038 | 0.0000 | 0.0000 | 0.0005 | 0.0001 | 0.0055 | 0.0000 |
| 19.90 to 20.73 | 0.0698 | 0.0651 | 0.0000 | 0.0000 | 0.0003 | 0.0004 | 0.0039 | 0.0000 |
| 20.73 to 21.56 | 0.0627 | 0.0584 | 0.0000 | 0.0000 | 0.0004 | 0.0013 | 0.0026 | 0.0000 |
| 21.56 to 22.39 | 0.0212 | 0.0194 | 0.0000 | 0.0000 | 0.0002 | 0.0000 | 0.0015 | 0.0000 |
| 23.22 to 24.04 | 0.0952 | 0.0924 | 0.0000 | 0.0000 | 0.0005 | 0.0000 | 0.0023 | 0.0000 |
| 24.04 to 24.87 | 0.0476 | 0.0452 | 0.0000 | 0.0000 | 0.0003 | 0.0014 | 0.0008 | 0.0000 |

#### Heat capacity and entropy

With x = hν/kT, a mode adds k·x²eˣ/(eˣ − 1)² to the heat capacity, k[x/(eˣ − 1) − ln(1 − e⁻ˣ)] to the entropy, and hν/2 + kT ln(1 − e⁻ˣ) to the free energy. These are averaged over the mesh, and given per atom. The mean square frequency is 140.32 THz², which corresponds to a Debye temperature of (h/k)·√(5⟨ν²⟩/3) = 734 K.

| T (K) | Free energy (meV) | Energy (meV) | Entropy (k) | Cv (k) | Cv (J/(g K)) |
| --- | --- | --- | --- | --- | --- |
| 0 | 61.82 | 61.82 | 0.0000 | 0.0000 | 0.0000 |
| 30 | 61.72 | 62.05 | 0.1291 | 0.2501 | 0.0382 |
| 40 | 61.57 | 62.32 | 0.2185 | 0.3782 | 0.0578 |
| 50 | 61.34 | 62.70 | 0.3167 | 0.5066 | 0.0775 |
| 75 | 60.37 | 64.13 | 0.5816 | 0.8178 | 0.1251 |
| 100 | 58.83 | 66.21 | 0.8567 | 1.1034 | 0.1687 |
| 125 | 56.68 | 68.86 | 1.1307 | 1.3559 | 0.2073 |
| 150 | 53.96 | 72.03 | 1.3978 | 1.5749 | 0.2408 |
| 200 | 46.84 | 79.60 | 1.9012 | 1.9233 | 0.2941 |
| 250 | 37.64 | 88.46 | 2.3590 | 2.1755 | 0.3327 |
| 300 | 26.57 | 98.25 | 2.7726 | 2.3575 | 0.3605 |
| 350 | 13.81 | 108.71 | 3.1465 | 2.4900 | 0.3808 |
| 400 | −0.49 | 119.66 | 3.4857 | 2.5878 | 0.3957 |
| 450 | −16.19 | 130.97 | 3.7950 | 2.6614 | 0.4070 |
| 500 | −33.16 | 142.57 | 4.0784 | 2.7176 | 0.4156 |
| 600 | −70.53 | 166.35 | 4.5814 | 2.7961 | 0.4276 |
| 700 | −111.92 | 190.68 | 5.0164 | 2.8465 | 0.4353 |
| 800 | −156.83 | 215.36 | 5.3989 | 2.8805 | 0.4405 |
| 900 | −204.85 | 240.29 | 5.7396 | 2.9045 | 0.4442 |
| 1000 | −255.66 | 265.40 | 6.0466 | 2.9220 | 0.4468 |

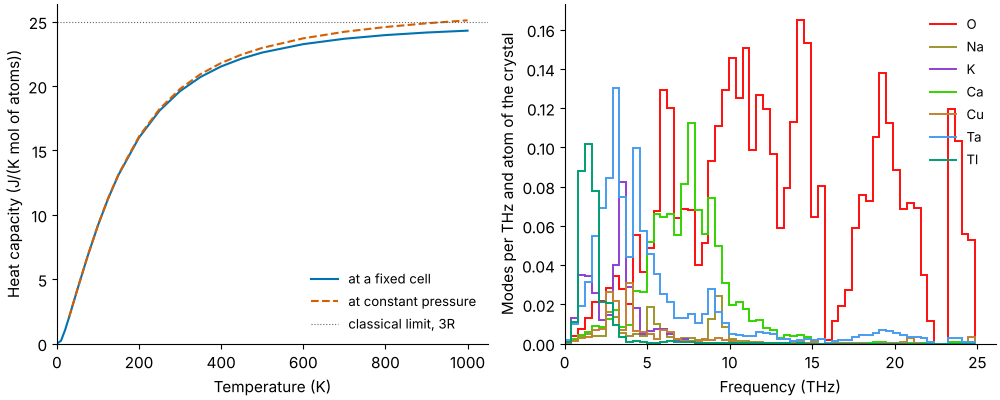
The lattice's heat capacity in F2 (left), and the density of the phonons from which it comes, divided among the elements by their shares of each mode's kinetic energy (right).

#### Stiffness

The cell was strained by ±0.6% in each of the six Voigt directions, with shears as engineering strains, and its atoms were relaxed each time. x, y and z are the Cartesian axes in which the conventional cell's unit vectors are a = (−1.000, 0.000, 0.000), b = (0.000, 1.000, 0.000), c = (0.301, 0.000, −0.954). Stresses are in GPa, and positive in tension.

| Strain | xx | yy | zz | yz | xz | xy | Energy (meV/atom) | Largest shift (Å) |
| --- | --- | --- | --- | --- | --- | --- | --- | --- |
| +xx | 0.791 | 0.202 | 0.270 | 0.000 | 0.017 | 0.000 | 0.241 | 0.019 |
| −xx | −0.833 | −0.230 | −0.284 | 0.000 | −0.018 | 0.000 | 0.248 | 0.017 |
| +yy | 0.201 | 0.601 | 0.134 | 0.000 | 0.037 | 0.000 | 0.183 | 0.061 |
| −yy | −0.233 | −0.635 | −0.152 | 0.000 | −0.034 | 0.000 | 0.192 | 0.056 |
| +zz | 0.271 | 0.136 | 1.006 | 0.000 | −0.101 | 0.000 | 0.304 | 0.053 |
| −zz | −0.285 | −0.149 | −1.044 | 0.000 | 0.116 | 0.000 | 0.310 | 0.049 |
| +yz | −0.007 | −0.006 | −0.001 | 0.048 | 0.003 | 0.012 | 0.017 | 0.015 |
| −yz | −0.007 | −0.005 | −0.001 | −0.048 | 0.003 | −0.013 | 0.014 | 0.015 |
| +xz | 0.015 | 0.033 | −0.111 | 0.000 | 0.318 | 0.000 | 0.098 | 0.017 |
| −xz | −0.018 | −0.035 | 0.108 | 0.000 | −0.316 | 0.000 | 0.094 | 0.021 |
| +xy | −0.008 | −0.007 | −0.001 | 0.011 | 0.001 | 0.062 | 0.019 | 0.017 |
| −xy | −0.008 | −0.007 | −0.002 | −0.011 | 0.000 | −0.063 | 0.022 | 0.017 |

Each column of the stiffness is the difference between two such stresses over 0.012. So C₁₁ = (0.791 − (−0.833))/0.012 = 135.3 GPa. Making the matrix symmetric and giving it the relaxed structure's symmetry changes no entry by more than 0.2 GPa.

| C (GPa) | xx | yy | zz | yz | xz | xy |
| --- | --- | --- | --- | --- | --- | --- |
| xx | 135.3 | 36.1 | 46.2 | 0.0 | 2.8 | 0.0 |
| yy | 36.1 | 102.9 | 23.8 | 0.0 | 5.8 | 0.0 |
| zz | 46.2 | 23.8 | 170.8 | 0.0 | −18.2 | 0.0 |
| yz | 0.0 | 0.0 | 0.0 | 8.0 | 0.0 | 2.0 |
| xz | 2.8 | 5.8 | −18.2 | 0.0 | 52.8 | 0.0 |
| xy | 0.0 | 0.0 | 0.0 | 2.0 | 0.0 | 10.4 |

Its least eigenvalue is 6.9 GPa, so it resists every strain. Its inverse is the compliance S, and one over the sum of S's upper left nine entries is the static bulk modulus under even pressure, 65.5 GPa.

#### Grüneisen parameters

The force constants were calculated again in each of the twelve strained cells. A mode with eigenvector e and angular frequency ω then has γᵢ = −⟨e|∂D/∂εᵢ|e⟩/(2ω²) = −∂ln ω/∂εᵢ, where D is the dynamical matrix, and its volume parameter is the mean of γ along x, y and z. The optical modes at Γ are these. Each tensor is given the relaxed structure's symmetry, since a supercell can have less. Modes within 0.005 THz share their mean. No separate long-range electric term is added to the phonons, so the splitting of longitudinal from transverse optical modes is missing at Γ and rough near it.

| Mode | THz | Mostly | γ xx | γ yy | γ zz | γ volume |
| --- | --- | --- | --- | --- | --- | --- |
| 4 | 0.97 | K 76% | 10.85 | 4.11 | 7.10 | 7.36 |
| 5 | 1.20 | Tl 80% | 5.85 | 5.66 | 2.81 | 4.77 |
| 6 | 1.24 | Tl 48% | 0.63 | −7.27 | 0.54 | −2.03 |
| 7 | 1.28 | Tl 91% | 3.88 | 6.01 | 1.46 | 3.78 |
| 8 | 1.51 | Tl 39% | 1.95 | −6.64 | 2.09 | −0.87 |
| 9 | 1.78 | Tl 50% | 2.07 | 0.76 | 1.34 | 1.39 |
| 10 | 1.80 | Tl 66% | 3.06 | 3.74 | 1.78 | 2.86 |
| 11 | 2.03 | Tl 71% | 1.37 | 1.88 | 2.30 | 1.85 |
| 12 | 2.12 | Ta 68% | 0.20 | 1.31 | 0.63 | 0.71 |
| 13 | 2.20 | Ta 70% | −1.06 | −0.52 | −0.15 | −0.58 |
| 14 | 2.22 | Ta 37% | 0.98 | 0.32 | −0.31 | 0.33 |
| 15 | 2.43 | Ta 53% | 1.30 | −0.95 | 0.44 | 0.26 |
| 16 | 2.67 | Ta 61% | 0.85 | 1.52 | 1.17 | 1.18 |
| 17 | 2.71 | Ta 50% | −0.35 | 0.64 | 1.17 | 0.49 |
| 18 | 2.77 | Ta 41% | 2.65 | 2.32 | 1.13 | 2.03 |
| 19 | 2.87 | Ta 36% | 0.77 | 1.06 | 1.14 | 0.99 |
| 20 | 2.96 | Cu 51% | 1.28 | −0.61 | 0.65 | 0.44 |
| 21 | 2.97 | Ta 78% | 0.34 | 0.58 | 0.97 | 0.63 |
| 22 | 3.13 | Ta 46% | 0.44 | 0.02 | 0.98 | 0.48 |
| 23 | 3.26 | K 53% | 0.59 | 1.03 | −0.80 | 0.27 |
| 24 | 3.47 | K 65% | 1.54 | 1.64 | −0.60 | 0.86 |
| 25 | 3.57 | K 65% | 2.64 | 2.31 | 0.15 | 1.70 |
| 26 | 3.76 | Cu 65% | −0.13 | −0.83 | −0.64 | −0.53 |
| 27 | 4.28 | K 52% | 1.73 | 2.18 | 0.44 | 1.45 |
| 28 | 4.32 | Ta 60% | 0.01 | 0.33 | 0.58 | 0.30 |
| 29 | 4.39 | O 56% | −0.26 | −0.29 | 0.54 | 0.00 |
| 30 | 4.50 | Ta 57% | −0.34 | 0.47 | 0.80 | 0.31 |
| 31 | 4.79 | Ta 63% | −0.04 | 0.39 | 0.94 | 0.43 |
| 32 | 4.95 | Ta 52% | −0.12 | 0.53 | 0.81 | 0.40 |
| 33 | 5.01 | Ca 38% | 0.89 | −0.31 | 0.46 | 0.35 |
| 34 | 5.10 | Ta 65% | 0.22 | 0.75 | 0.56 | 0.51 |
| 35 | 5.20 | Ca 43% | 0.90 | 0.12 | 0.28 | 0.43 |
| 36 | 5.29 | Ca 49% | 0.89 | 0.01 | 0.32 | 0.41 |
| 37 | 5.33 | Ca 33% | 1.42 | 0.63 | 0.26 | 0.77 |
| 38 | 5.36 | O 48% | 0.62 | −0.35 | −0.28 | 0.00 |
| 39 | 5.38 | Ca 39% | 0.94 | −0.02 | 0.60 | 0.51 |
| 40 | 5.49 | Ca 55% | 0.99 | 0.34 | 0.49 | 0.61 |
| 41 | 5.93 | O 42% | 0.90 | 0.09 | 0.86 | 0.62 |
| 42 | 6.01 | O 75% | 0.51 | 0.16 | −0.36 | 0.10 |
| 43 | 6.03 | O 79% | 0.12 | −0.02 | −0.29 | −0.06 |
| 44 | 6.19 | O 71% | 0.74 | −0.02 | −0.41 | 0.10 |
| 45 | 6.26 | O 48% | 0.91 | 0.60 | 0.65 | 0.72 |
| 46 | 6.33 | O 57% | 1.37 | 0.69 | 1.10 | 1.05 |
| 47 | 6.44 | O 74% | 0.26 | −0.14 | −0.39 | −0.09 |
| 48 | 6.50 | O 55% | 0.82 | 0.57 | 0.19 | 0.53 |
| 49 | 6.67 | Ca 48% | 1.46 | 0.48 | 0.63 | 0.86 |
| 50 | 6.81 | O 56% | 0.91 | 0.76 | 0.73 | 0.80 |
| 51 | 6.90 | Ca 49% | 0.84 | −0.15 | 0.55 | 0.42 |
| 52 | 7.14 | Ca 54% | 0.80 | 0.08 | 0.38 | 0.42 |
| 53 | 7.28 | Ca 47% | 0.90 | 0.63 | 0.71 | 0.75 |
| 54 | 7.46 | Ca 60% | 1.63 | 0.59 | 1.07 | 1.09 |
| 55 | 7.51 | O 54% | 1.07 | 0.48 | 1.06 | 0.87 |
| 56 | 7.76 | O 50% | 0.80 | 0.32 | 1.27 | 0.80 |
| 57 | 7.77 | Ca 57% | 2.15 | 0.32 | 0.57 | 1.01 |
| 58 | 7.98 | Ca 45% | 0.74 | 0.06 | 1.55 | 0.78 |
| 59 | 8.22 | Ca 57% | 1.34 | 1.00 | 1.45 | 1.26 |
| 60 | 8.29 | O 52% | 1.81 | 0.51 | 1.08 | 1.13 |
| 61 | 8.39 | Ca 57% | 0.91 | 0.58 | 1.56 | 1.01 |
| 62 | 8.86 | O 47% | 0.45 | 0.40 | 0.79 | 0.55 |
| 63 | 8.99 | Ca 42% | 1.78 | 0.65 | 1.23 | 1.22 |
| 64 | 9.06 | O 41% | 1.33 | 0.21 | 1.34 | 0.96 |
| 65 | 9.16 | Na 42% | 0.87 | 1.62 | 1.76 | 1.41 |
| 66 | 9.32 | O 77% | 0.27 | 0.45 | 1.57 | 0.76 |
| 67 | 9.42 | O 42% | 1.26 | 1.30 | 1.46 | 1.34 |
| 68 | 9.45 | O 55% | 0.37 | 0.31 | 1.21 | 0.63 |
| 69 | 9.46 | O 50% | 0.78 | 1.06 | 2.04 | 1.29 |
| 70 | 9.62 | O 80% | 0.99 | 0.43 | 1.28 | 0.90 |
| 71 | 9.91 | O 88% | 0.86 | 0.42 | 1.53 | 0.94 |
| 72 | 9.97 | O 75% | 0.51 | 0.52 | 1.53 | 0.86 |
| 73 | 10.12 | O 92% | 0.89 | 0.20 | 1.33 | 0.81 |
| 74 | 10.23 | O 87% | 0.79 | 0.08 | 0.94 | 0.60 |
| 75 | 10.45 | O 64% | 0.27 | 0.52 | 2.15 | 0.98 |
| 76 | 10.50 | O 68% | 1.48 | 1.04 | 2.81 | 1.78 |
| 77 | 10.65 | O 72% | 0.50 | 1.00 | 2.75 | 1.42 |
| 78 | 10.74 | O 75% | 0.44 | 0.66 | 2.60 | 1.24 |
| 79 | 10.85 | O 97% | 0.73 | 0.39 | 1.13 | 0.75 |
| 80 | 11.13 | O 76% | 0.84 | 0.93 | 2.96 | 1.58 |
| 81 | 11.15 | O 87% | 0.38 | 0.51 | 1.92 | 0.93 |
| 82 | 11.25 | O 84% | 0.46 | 0.36 | 1.75 | 0.86 |
| 83 | 11.49 | O 82% | 0.57 | 0.92 | 1.85 | 1.12 |
| 84 | 11.68 | O 81% | 1.00 | 1.15 | 2.60 | 1.59 |
| 85 | 11.71 | O 84% | 0.27 | 0.67 | 1.71 | 0.88 |
| 86 | 11.91 | O 88% | 0.09 | 0.43 | 1.26 | 0.59 |
| 87 | 12.35 | O 91% | 0.70 | 0.96 | 1.13 | 0.93 |
| 88 | 12.82 | O 91% | 0.68 | 0.51 | 1.39 | 0.86 |
| 89 | 12.85 | O 87% | 0.16 | 0.47 | 1.26 | 0.63 |
| 90 | 12.97 | O 89% | 0.21 | 0.41 | 0.71 | 0.44 |
| 91 | 13.27 | O 90% | 0.80 | 0.65 | 1.74 | 1.06 |
| 92 | 13.63 | O 95% | 0.36 | 0.44 | 1.04 | 0.62 |
| 93 | 13.72 | O 95% | 0.51 | 0.41 | 0.75 | 0.56 |
| 94 | 14.16 | O 98% | 0.43 | 0.32 | 0.78 | 0.51 |
| 95 | 14.35 | O 95% | 0.56 | 0.80 | 1.59 | 0.99 |
| 96 | 14.41 | O 96% | 0.46 | 0.58 | 0.85 | 0.63 |
| 97 | 14.55 | O 96% | 0.68 | 0.71 | 1.02 | 0.80 |
| 98 | 14.66 | O 98% | 0.41 | 0.68 | 1.16 | 0.75 |
| 99 | 14.88 | O 97% | 0.63 | 0.86 | 1.23 | 0.91 |
| 100 | 15.22 | O 96% | 0.68 | 0.84 | 0.95 | 0.82 |
| 101 | 15.22 | O 96% | 0.68 | 0.84 | 0.95 | 0.82 |
| 102 | 15.29 | O 91% | 0.75 | 1.19 | 1.21 | 1.05 |
| 103 | 16.00 | O 89% | 2.40 | 0.46 | 0.58 | 1.15 |
| 104 | 17.79 | O 94% | 0.52 | 0.12 | 0.36 | 0.33 |
| 105 | 17.90 | O 95% | 1.67 | 0.42 | 0.71 | 0.93 |
| 106 | 18.14 | O 95% | 1.84 | 0.30 | 0.70 | 0.95 |
| 107 | 18.57 | O 94% | 1.37 | 0.41 | 0.71 | 0.83 |
| 108 | 18.72 | O 95% | 1.50 | 0.32 | 0.56 | 0.79 |
| 109 | 18.90 | O 93% | 0.60 | 0.34 | 0.25 | 0.39 |
| 110 | 18.92 | O 93% | 0.81 | 0.38 | 0.38 | 0.53 |
| 111 | 19.12 | O 95% | 1.52 | 0.36 | 0.57 | 0.82 |
| 112 | 19.46 | O 95% | 1.65 | 0.33 | 0.64 | 0.87 |
| 113 | 19.74 | O 93% | 1.53 | 0.33 | 0.49 | 0.78 |
| 114 | 19.77 | O 95% | 0.99 | 0.70 | 0.55 | 0.74 |
| 115 | 20.02 | O 91% | 0.14 | 0.59 | 0.15 | 0.29 |
| 116 | 20.15 | O 91% | 0.81 | 0.31 | 0.42 | 0.51 |
| 117 | 20.24 | O 96% | 1.43 | 0.38 | 0.52 | 0.78 |
| 118 | 20.72 | O 95% | 1.12 | 0.56 | 0.60 | 0.76 |
| 119 | 20.78 | O 90% | 0.98 | 1.28 | 0.67 | 0.97 |
| 120 | 21.25 | O 97% | 1.31 | 0.73 | 0.54 | 0.86 |
| 121 | 23.44 | O 98% | 0.53 | 0.29 | 0.36 | 0.40 |
| 122 | 23.49 | O 98% | 0.37 | 0.32 | 0.34 | 0.34 |
| 123 | 23.64 | O 98% | 0.34 | 0.26 | 0.28 | 0.29 |
| 124 | 23.69 | O 97% | 0.42 | 0.22 | 0.28 | 0.31 |
| 125 | 24.23 | O 98% | 0.59 | 0.93 | 0.55 | 0.69 |
| 126 | 24.63 | O 92% | 0.71 | 1.03 | 0.55 | 0.77 |

Over the whole mesh, with the branches numbered by frequency at each wave vector:

| Branch | Range (THz) | Mean γ | Its standard deviation | Heat capacity at 300 K (k) | Mostly |
| --- | --- | --- | --- | --- | --- |
| 1 | 0.17 to 0.95 | 7.68 | 4.64 | 0.999 | K 38% |
| 2 | 0.35 to 1.04 | 3.83 | 1.57 | 0.998 | Tl 55% |
| 3 | 0.41 to 1.24 | 3.37 | 1.12 | 0.998 | Tl 59% |
| 4 | 0.99 to 1.36 | 2.53 | 1.30 | 0.997 | Tl 71% |
| 5 | 1.11 to 1.61 | 1.33 | 1.13 | 0.996 | Tl 55% |
| 6 | 1.22 to 1.65 | 0.89 | 1.22 | 0.995 | Tl 49% |
| 7 | 1.29 to 1.86 | 0.21 | 1.08 | 0.995 | Tl 33% |
| 8 | 1.47 to 1.98 | 1.01 | 0.70 | 0.994 | Tl 35% |
| 9 | 1.58 to 2.04 | 1.34 | 0.69 | 0.993 | Tl 40% |
| 10 | 1.70 to 2.23 | 1.29 | 0.70 | 0.992 | Tl 39% |
| 11 | 1.85 to 2.35 | 0.64 | 0.59 | 0.991 | Ta 40% |
| 12 | 1.95 to 2.53 | 0.69 | 0.48 | 0.989 | Ta 44% |
| 13 | 2.09 to 2.71 | 0.72 | 0.42 | 0.987 | Ta 44% |
| 14 | 2.24 to 2.79 | 0.85 | 0.46 | 0.986 | Ta 45% |
| 15 | 2.42 to 2.95 | 1.02 | 0.56 | 0.985 | Ta 41% |
| 16 | 2.55 to 3.04 | 0.76 | 0.30 | 0.983 | Ta 43% |
| 17 | 2.72 to 3.12 | 0.79 | 0.25 | 0.982 | Ta 42% |
| 18 | 2.79 to 3.18 | 0.76 | 0.31 | 0.981 | Ta 47% |
| 19 | 2.87 to 3.25 | 0.79 | 0.23 | 0.980 | Ta 48% |
| 20 | 2.93 to 3.36 | 0.76 | 0.32 | 0.979 | Ta 53% |
| 21 | 2.99 to 3.43 | 0.72 | 0.21 | 0.978 | Ta 51% |
| 22 | 3.11 to 3.56 | 0.95 | 0.26 | 0.977 | Ta 53% |
| 23 | 3.27 to 3.63 | 0.83 | 0.30 | 0.975 | K 41% |
| 24 | 3.45 to 3.82 | 1.03 | 0.34 | 0.973 | K 48% |
| 25 | 3.54 to 3.84 | 1.05 | 0.31 | 0.972 | K 45% |
| 26 | 3.77 to 4.02 | −0.10 | 0.27 | 0.968 | Cu 44% |
| 27 | 3.92 to 4.27 | 0.76 | 0.37 | 0.966 | Ta 33% |
| 28 | 4.06 to 4.42 | 0.50 | 0.52 | 0.963 | Ta 37% |
| 29 | 4.14 to 4.52 | 0.63 | 0.36 | 0.961 | Ta 49% |
| 30 | 4.34 to 4.62 | 0.72 | 0.29 | 0.959 | Ta 52% |
| 31 | 4.37 to 4.75 | 0.68 | 0.19 | 0.957 | Ta 49% |
| 32 | 4.47 to 4.93 | 0.77 | 0.19 | 0.955 | Ta 50% |
| 33 | 4.79 to 5.00 | 0.08 | 0.46 | 0.951 | Ta 34% |
| 34 | 4.90 to 5.11 | 0.12 | 0.26 | 0.948 | Ta 32% |
| 35 | 5.04 to 5.39 | 0.23 | 0.19 | 0.945 | Ta 28% |
| 36 | 5.12 to 5.54 | 0.28 | 0.17 | 0.942 | Ca 31% |
| 37 | 5.19 to 5.60 | 0.29 | 0.15 | 0.940 | Ca 38% |
| 38 | 5.35 to 5.73 | 0.34 | 0.14 | 0.937 | Ca 38% |
| 39 | 5.40 to 5.82 | 0.39 | 0.23 | 0.935 | O 40% |
| 40 | 5.51 to 5.87 | 0.42 | 0.20 | 0.932 | O 44% |
| 41 | 5.79 to 5.99 | 0.34 | 0.25 | 0.929 | O 56% |
| 42 | 5.88 to 6.11 | 0.47 | 0.21 | 0.927 | O 49% |
| 43 | 5.96 to 6.22 | 0.50 | 0.20 | 0.925 | O 55% |
| 44 | 6.05 to 6.33 | 0.51 | 0.20 | 0.923 | O 55% |
| 45 | 6.15 to 6.42 | 0.70 | 0.39 | 0.920 | O 55% |
| 46 | 6.24 to 6.51 | 0.61 | 0.34 | 0.918 | O 57% |
| 47 | 6.42 to 6.66 | 0.37 | 0.33 | 0.914 | O 56% |
| 48 | 6.52 to 6.73 | 0.60 | 0.22 | 0.912 | O 46% |
| 49 | 6.60 to 6.93 | 0.73 | 0.17 | 0.908 | O 44% |
| 50 | 6.83 to 7.06 | 0.70 | 0.19 | 0.903 | O 49% |
| 51 | 6.94 to 7.25 | 0.65 | 0.10 | 0.899 | Ca 45% |
| 52 | 7.13 to 7.34 | 0.68 | 0.12 | 0.896 | Ca 49% |
| 53 | 7.22 to 7.54 | 0.76 | 0.11 | 0.892 | Ca 47% |
| 54 | 7.39 to 7.61 | 0.90 | 0.12 | 0.888 | Ca 54% |
| 55 | 7.50 to 7.73 | 0.93 | 0.13 | 0.886 | Ca 55% |
| 56 | 7.54 to 7.95 | 0.97 | 0.08 | 0.882 | Ca 58% |
| 57 | 7.72 to 8.02 | 0.99 | 0.13 | 0.878 | Ca 57% |
| 58 | 7.87 to 8.25 | 1.02 | 0.16 | 0.873 | Ca 58% |
| 59 | 8.04 to 8.45 | 1.02 | 0.13 | 0.867 | Ca 52% |
| 60 | 8.23 to 8.61 | 1.05 | 0.16 | 0.861 | Ca 46% |
| 61 | 8.46 to 8.77 | 1.01 | 0.18 | 0.856 | O 43% |
| 62 | 8.68 to 8.97 | 0.90 | 0.15 | 0.850 | O 41% |
| 63 | 8.78 to 9.06 | 0.90 | 0.15 | 0.846 | O 44% |
| 64 | 8.93 to 9.17 | 1.06 | 0.18 | 0.842 | O 44% |
| 65 | 9.00 to 9.28 | 1.13 | 0.14 | 0.840 | O 48% |
| 66 | 9.08 to 9.37 | 1.14 | 0.14 | 0.837 | O 53% |
| 67 | 9.14 to 9.43 | 1.14 | 0.14 | 0.834 | O 56% |
| 68 | 9.31 to 9.51 | 1.15 | 0.12 | 0.830 | O 57% |
| 69 | 9.36 to 9.79 | 1.03 | 0.16 | 0.825 | O 62% |
| 70 | 9.58 to 9.86 | 0.98 | 0.11 | 0.821 | O 72% |
| 71 | 9.79 to 9.96 | 1.04 | 0.11 | 0.816 | O 78% |
| 72 | 9.84 to 10.09 | 0.94 | 0.12 | 0.812 | O 80% |
| 73 | 9.96 to 10.21 | 0.90 | 0.08 | 0.808 | O 85% |
| 74 | 10.02 to 10.37 | 0.87 | 0.09 | 0.804 | O 84% |
| 75 | 10.28 to 10.59 | 1.06 | 0.28 | 0.798 | O 78% |
| 76 | 10.34 to 10.71 | 1.02 | 0.27 | 0.792 | O 83% |
| 77 | 10.66 to 10.83 | 0.99 | 0.19 | 0.786 | O 86% |
| 78 | 10.71 to 11.03 | 0.96 | 0.20 | 0.783 | O 88% |
| 79 | 10.81 to 11.30 | 1.07 | 0.21 | 0.778 | O 85% |
| 80 | 10.93 to 11.39 | 1.13 | 0.22 | 0.774 | O 84% |
| 81 | 11.12 to 11.55 | 0.96 | 0.11 | 0.767 | O 86% |
| 82 | 11.22 to 11.72 | 1.02 | 0.11 | 0.762 | O 87% |
| 83 | 11.51 to 11.94 | 1.00 | 0.18 | 0.753 | O 86% |
| 84 | 11.66 to 12.04 | 0.99 | 0.19 | 0.748 | O 86% |
| 85 | 11.74 to 12.21 | 0.80 | 0.12 | 0.742 | O 88% |
| 86 | 11.96 to 12.30 | 0.70 | 0.10 | 0.736 | O 89% |
| 87 | 12.17 to 12.71 | 0.66 | 0.10 | 0.729 | O 89% |
| 88 | 12.33 to 12.79 | 0.65 | 0.10 | 0.723 | O 88% |
| 89 | 12.50 to 13.01 | 0.70 | 0.09 | 0.715 | O 89% |
| 90 | 12.99 to 13.35 | 0.77 | 0.10 | 0.699 | O 92% |
| 91 | 13.19 to 13.60 | 0.79 | 0.09 | 0.692 | O 91% |
| 92 | 13.36 to 13.90 | 0.72 | 0.09 | 0.681 | O 93% |
| 93 | 13.73 to 14.10 | 0.80 | 0.20 | 0.674 | O 94% |
| 94 | 13.99 to 14.22 | 0.68 | 0.11 | 0.666 | O 96% |
| 95 | 14.10 to 14.38 | 0.83 | 0.09 | 0.661 | O 95% |
| 96 | 14.22 to 14.57 | 0.84 | 0.10 | 0.655 | O 96% |
| 97 | 14.41 to 14.63 | 0.68 | 0.07 | 0.651 | O 97% |
| 98 | 14.51 to 14.70 | 0.78 | 0.04 | 0.647 | O 96% |
| 99 | 14.66 to 14.98 | 0.80 | 0.06 | 0.639 | O 96% |
| 100 | 14.84 to 15.19 | 0.82 | 0.10 | 0.633 | O 95% |
| 101 | 15.20 to 15.52 | 1.06 | 0.08 | 0.618 | O 93% |
| 102 | 15.30 to 15.59 | 1.02 | 0.10 | 0.616 | O 92% |
| 103 | 16.04 to 17.67 | 1.00 | 0.13 | 0.564 | O 91% |
| 104 | 16.96 to 17.88 | 0.87 | 0.15 | 0.539 | O 93% |
| 105 | 17.63 to 18.24 | 0.74 | 0.16 | 0.527 | O 94% |
| 106 | 17.99 to 18.48 | 0.71 | 0.12 | 0.515 | O 94% |
| 107 | 18.22 to 18.77 | 0.72 | 0.12 | 0.506 | O 94% |
| 108 | 18.53 to 18.89 | 0.70 | 0.11 | 0.497 | O 94% |
| 109 | 18.79 to 19.16 | 0.71 | 0.08 | 0.489 | O 95% |
| 110 | 18.99 to 19.34 | 0.72 | 0.16 | 0.482 | O 94% |
| 111 | 19.12 to 19.65 | 0.82 | 0.10 | 0.477 | O 95% |
| 112 | 19.30 to 19.71 | 0.77 | 0.09 | 0.471 | O 94% |
| 113 | 19.54 to 19.83 | 0.72 | 0.07 | 0.465 | O 94% |
| 114 | 19.70 to 20.06 | 0.69 | 0.10 | 0.457 | O 94% |
| 115 | 19.90 to 20.25 | 0.61 | 0.12 | 0.450 | O 94% |
| 116 | 20.19 to 20.75 | 0.62 | 0.09 | 0.439 | O 92% |
| 117 | 20.22 to 20.84 | 0.72 | 0.09 | 0.430 | O 92% |
| 118 | 20.68 to 21.27 | 0.75 | 0.07 | 0.420 | O 93% |
| 119 | 20.80 to 21.46 | 0.78 | 0.06 | 0.413 | O 94% |
| 120 | 21.26 to 22.34 | 0.54 | 0.13 | 0.395 | O 92% |
| 121 | 23.34 to 23.48 | 0.37 | 0.01 | 0.348 | O 97% |
| 122 | 23.43 to 23.61 | 0.36 | 0.01 | 0.345 | O 97% |
| 123 | 23.59 to 23.72 | 0.31 | 0.01 | 0.340 | O 97% |
| 124 | 23.69 to 23.89 | 0.31 | 0.02 | 0.337 | O 97% |
| 125 | 24.11 to 24.41 | 0.70 | 0.01 | 0.325 | O 98% |
| 126 | 24.50 to 24.87 | 0.76 | 0.01 | 0.314 | O 92% |

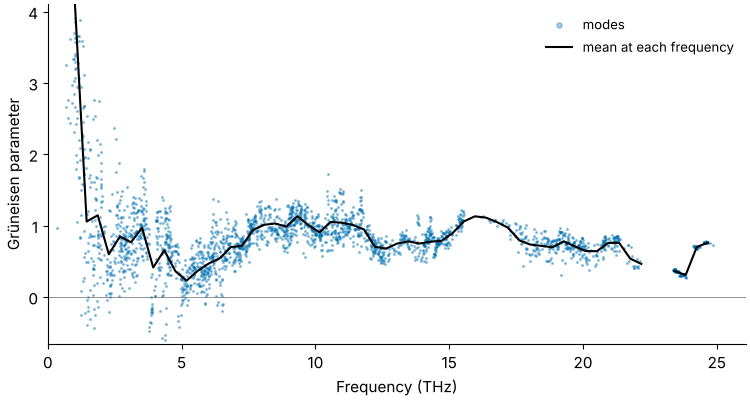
The volume Grüneisen parameters of 2,500 modes of F2 picked at random from the mesh, of which 33 lie outside the plot. A positive one softens as the crystal swells. Modes with a negative one hold 3.4% of the heat capacity at 300 K.

#### Expansion to first order

Warming at a fixed cell builds up a thermal pressure, positive in compression, whose slope with temperature is Σ c·γᵢ/V over the modes, where c is a mode's heat capacity. Letting the cell yield turns that into α = S·Σ c·γ/V. At 300 K, Cv = 2.3575 k per atom and V = 15.961 Å³ per atom, so Cv/V = 2.0392 MPa/K.

| Direction | γ, weighted by heat capacity | Thermal pressure's slope (MPa/K) | α (10⁻⁶/K) |
| --- | --- | --- | --- |
| xx | 1.086 | 2.215 | 12.49 |
| yy | 0.603 | 1.230 | 6.72 |
| zz | 1.060 | 2.161 | 6.92 |
| yz | 0.000 | 0.000 | 0.00 |
| xz | −0.369 | −0.752 | −13.27 |
| xy | 0.000 | 0.000 | 0.00 |

The first three add up to a volume coefficient of 26.1×10⁻⁶/K, and the shears are engineering strains. The tensor's principal values are 2.5, 6.7, 16.9×10⁻⁶/K. Zero-point motion alone swells the static cell by 0.68% in volume. The heat capacity at constant pressure adds T·V·α·C·α, which is 0.0211 k per atom at 300 K.

| T (K) | γ = αBV/Cv | α along a (10⁻⁶/K) | along b | along c | α volume | Volume over the static one (%) | Cp (J/(K mol of atoms)) |
| --- | --- | --- | --- | --- | --- | --- | --- |
| 30 | 1.805 | 4.22 | 1.31 | 2.33 | 5.96 | 0.683 | 2.080 |
| 40 | 1.481 | 5.09 | 1.68 | 2.92 | 7.39 | 0.690 | 3.147 |
| 50 | 1.290 | 5.77 | 2.02 | 3.40 | 8.63 | 0.698 | 4.216 |
| 75 | 1.056 | 7.17 | 2.75 | 4.54 | 11.40 | 0.723 | 6.810 |
| 100 | 0.963 | 8.27 | 3.42 | 5.76 | 14.02 | 0.755 | 9.194 |
| 125 | 0.919 | 9.14 | 4.06 | 6.94 | 16.44 | 0.793 | 11.307 |
| 150 | 0.893 | 9.85 | 4.64 | 7.97 | 18.57 | 0.837 | 13.143 |
| 200 | 0.865 | 11.00 | 5.57 | 9.53 | 21.97 | 0.939 | 16.078 |
| 250 | 0.850 | 11.85 | 6.24 | 10.55 | 24.40 | 1.055 | 18.218 |
| 300 | 0.840 | 12.49 | 6.72 | 11.23 | 26.13 | 1.181 | 19.777 |
| 350 | 0.833 | 12.96 | 7.07 | 11.69 | 27.38 | 1.315 | 20.925 |
| 400 | 0.829 | 13.32 | 7.33 | 12.02 | 28.30 | 1.455 | 21.785 |
| 450 | 0.825 | 13.59 | 7.52 | 12.25 | 28.98 | 1.598 | 22.442 |
| 500 | 0.823 | 13.79 | 7.67 | 12.43 | 29.50 | 1.744 | 22.956 |
| 600 | 0.819 | 14.08 | 7.87 | 12.67 | 30.22 | 2.043 | 23.699 |
| 700 | 0.817 | 14.27 | 8.00 | 12.82 | 30.68 | 2.348 | 24.207 |
| 800 | 0.815 | 14.40 | 8.09 | 12.92 | 30.99 | 2.656 | 24.578 |
| 900 | 0.814 | 14.49 | 8.16 | 12.99 | 31.21 | 2.967 | 24.865 |
| 1000 | 0.814 | 14.55 | 8.20 | 13.04 | 31.37 | 3.280 | 25.097 |

Under 30 K the mesh is too coarse for the few modes that count.

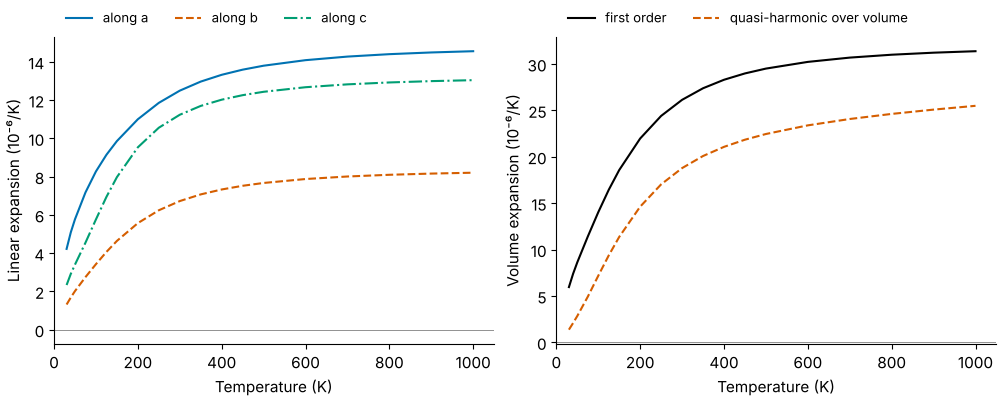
The coefficients of thermal expansion of F2, along the conventional cell's axes to first order (left) and of its volume (right). The quasi-harmonic curve ends where its least free energy leaves the volumes in the fit, or at 1,000 K.

#### The quasi-harmonic approximation over volume

At each of these volumes the cell's shape and the atoms were relaxed in the static potential, and the phonons were calculated again. Energies are in meV per atom, the static one being measured from the static minimum.

| Change (%) | Volume (Å³/atom) | Static energy | Static pressure (GPa) | Lowest mode (THz) | Mean (THz) | Phonons' free energy at 0 K | 300 K | 600 K | 900 K | In the fit |
| --- | --- | --- | --- | --- | --- | --- | --- | --- | --- | --- |
| −3.5 | 15.403 | 4.31 | 2.542 | 0.16 | 10.207 | 63.32 | 28.85 | −66.72 | −199.37 | yes |
| −2.0 | 15.642 | 1.37 | 1.400 | 0.16 | 10.104 | 62.68 | 27.93 | −68.24 | −201.55 | yes |
| −1.0 | 15.802 | 0.34 | 0.682 | 0.20 | 10.038 | 62.27 | 27.37 | −69.15 | −202.85 | yes |
| 0.0 | 15.961 | 0.00 | 0.000 | 0.17 | 9.966 | 61.82 | 26.57 | −70.53 | −204.85 | yes |
| 1.0 | 16.121 | 0.32 | −0.633 | 0.14 | 9.902 | 61.43 | 26.01 | −71.46 | −206.19 | yes |
| 2.0 | 16.281 | 1.25 | −1.243 | 0.18 | 9.841 | 61.05 | 25.50 | −72.28 | −207.36 | yes |
| 3.5 | 16.520 | 3.76 | −2.103 | 0.17 | 9.747 | 60.46 | 24.64 | −73.73 | −209.45 | yes |
| 5.0 | 16.760 | 7.51 | −2.900 | 0.18 | 9.653 | 59.88 | 23.76 | −75.21 | −211.59 | yes |
| 7.0 | 17.079 | 14.28 | −3.882 | 0.14 | 9.527 | 59.10 | 22.48 | −77.41 | −214.78 | yes |
| 9.5 | 17.478 | 25.35 | −4.989 | 0.02 | 9.374 | 58.15 | 20.85 | −80.27 | −218.95 | no |

Modes that are imaginary or under 0.1 THz are left out of the sums, and take their entropy with them. So the fit uses the longest run of volumes round the static one in which a real lowest mode keeps a third of its frequency, the share that is left out changes by under 0.05%, the cell relaxed, and the results lie on smooth curves.

The static energy is fitted by a third-order Birch–Murnaghan curve, which gives the calculated pressures within 0.02 GPa, and the phonons' free energy by a parabola, which misses it at 300 K by at most 0.114 meV per atom. Their sum F is least at the equilibrium volume. There B = V·∂²F/∂V², α = (∂s/∂V)/B with s the entropy, and Cp = Cv + T·V·B·α².

| T (K) | Volume (Å³/atom) | B (GPa) | α volume (10⁻⁶/K) | The same to first order | Cp (J/(K mol of atoms)) |
| --- | --- | --- | --- | --- | --- |
| 0 | 16.0640 | 64.8 | 0.0 | 0.0 | 0.000 |
| 50 | 16.0648 | 64.8 | 2.8 | 8.6 | 4.217 |
| 75 | 16.0661 | 64.8 | 4.9 | 11.4 | 6.819 |
| 100 | 16.0686 | 64.8 | 7.2 | 14.0 | 9.207 |
| 125 | 16.0720 | 64.7 | 9.4 | 16.4 | 11.319 |
| 150 | 16.0761 | 64.6 | 11.4 | 18.6 | 13.151 |
| 200 | 16.0866 | 64.4 | 14.6 | 22.0 | 16.068 |
| 250 | 16.0996 | 64.2 | 17.0 | 24.4 | 18.183 |
| 300 | 16.1139 | 63.9 | 18.8 | 26.1 | 19.715 |
| 350 | 16.1298 | 63.6 | 20.1 | 27.4 | 20.835 |
| 400 | 16.1461 | 63.3 | 21.1 | 28.3 | 21.668 |
| 450 | 16.1637 | 63.0 | 21.8 | 29.0 | 22.299 |
| 500 | 16.1813 | 62.7 | 22.5 | 29.5 | 22.786 |
| 600 | 16.2186 | 62.1 | 23.4 | 30.2 | 23.479 |
| 700 | 16.2572 | 61.5 | 24.1 | 30.7 | 23.939 |
| 800 | 16.2970 | 60.9 | 24.6 | 31.0 | 24.265 |
| 900 | 16.3376 | 60.3 | 25.1 | 31.2 | 24.508 |
| 1000 | 16.3787 | 59.7 | 25.5 | 31.4 | 24.698 |

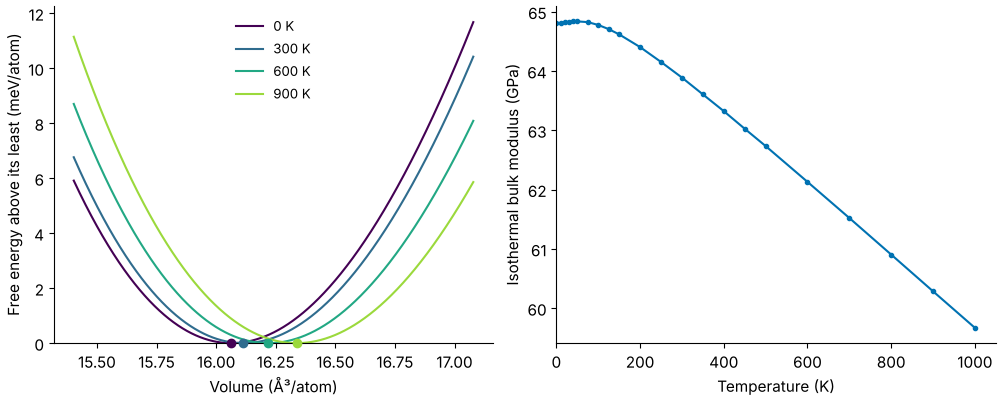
The fitted quasi-harmonic free energy of F2 against volume, each curve measured from its own lowest value, with a dot on each minimum that lies inside the range (left). The bulk modulus is the curvature at the minimum (right).

#### Error bars

The first-order calculation was repeated with a supercell of 1260 atoms, a mesh of 8×4×4 and strains of ±1.0%. Its lowest mode is 0.09 THz. At 300 K the two runs give the following.

| Run | α along a (10⁻⁶/K) | along b | along c | α volume | γ = αBV/Cv | Static B (GPa) | Cp (J/(K mol of atoms)) | Entropy (J/(K mol of atoms)) |
| --- | --- | --- | --- | --- | --- | --- | --- | --- |
| Main | 12.49 | 6.72 | 11.23 | 26.13 | 0.84 | 65.54 | 19.78 | 23.05 |
| Repeated | 8.35 | 2.70 | 11.10 | 19.63 | 0.63 | 65.80 | 19.71 | 23.05 |

The fit over volume was repeated without an outer volume.

| Fit | B (GPa) | α volume (10⁻⁶/K) |
| --- | --- | --- |
| All volumes | 63.89 | 18.78 |
| Without the smallest | 63.66 | 18.77 |
| Without the largest | 64.70 | 18.21 |

| Value | Source | Arithmetic | Change |
| --- | --- | --- | --- |
| Volume expansion, first order (10⁻⁶/K) | supercell, mesh and strain | 19.63 − 26.13 | −6.50 |
| Volume expansion, first order (10⁻⁶/K) | the two theories | 18.78 − 26.13 | −7.35 |
| Volume expansion, quasi-harmonic over volume (10⁻⁶/K) | the two theories | 26.13 − 18.78 | 7.35 |
| Volume expansion, quasi-harmonic over volume (10⁻⁶/K) | the fit's range | 18.21 − 18.78 | −0.57 |
| Grüneisen parameter, αBV/Cv | supercell, mesh and strain | 0.63 − 0.84 | −0.21 |
| Grüneisen parameter, αBV/Cv | the two theories | −7.35 × 0.0321, which is BV/Cv in 10⁶ K | −0.24 |
| Cp (J/(K mol of atoms)) | supercell, mesh and strain | 19.71 − 19.78 | −0.07 |
| Cp (J/(K mol of atoms)) | the expansion's bar | 2 × 9.81/26.13 × 0.18, which is Cp − Cv | 0.14 |
| Vibrational entropy (J/(K mol of atoms)) | supercell, mesh and strain | 23.05 − 23.05 | 0.00 |
| Static bulk modulus (GPa) | supercell, mesh and strain | 65.80 − 65.54 | 0.26 |
| Bulk modulus, quasi-harmonic over volume (GPa) | the fit's range | 64.70 − 63.89 | 0.81 |

A value's bar is the root of the sum of the squares of its changes, and at least one in the last place that is printed.

### The polymorph's values

| At 300 K | Value | Error bar | The bar covers |
| --- | --- | --- | --- |
| Volume expansion, first order (10⁻⁶/K) | 26.1 | ±9.8 | supercell, mesh and strain; the two theories |
| Volume expansion, quasi-harmonic over volume (10⁻⁶/K) | 18.8 | ±7.4 | the two theories; the fit's range |
| Grüneisen parameter, αBV/Cv | 0.84 | ±0.32 | supercell, mesh and strain; the two theories |
| Cp (J/(K mol of atoms)) | 19.78 | ±0.16 | supercell, mesh and strain; the expansion's bar |
| Vibrational entropy (J/(K mol of atoms)) | 23.05 | ±0.01 | supercell, mesh and strain |
| Static bulk modulus (GPa) | 65.5 | ±0.3 | supercell, mesh and strain |
| Bulk modulus, quasi-harmonic over volume (GPa) | 63.9 | ±0.8 | the fit's range |
| Cp (J/(g K)) | 0.364 | ±0.003 | supercell, mesh and strain; the expansion's bar |
| Debye temperature of the hot limit, from the mean square frequency (K) | 734 | not calculated | nothing |

The linear expansion of F2 at 300 K, to first order and in 10⁻⁶/K, is:

| Run | Along a | Along b | Along c | Least principal value | Middle | Greatest |
| --- | --- | --- | --- | --- | --- | --- |
| Main | 12.5 | 6.7 | 11.2 | 2.5 | 6.7 | 16.9 |
| Repeated with other settings | 8.3 | 2.7 | 11.1 | 2.7 | 4.0 | 12.9 |

As a test, six supercells were drawn from the harmonic phonons' own distribution of displacements, with zero-point motion. This is the rms force that the harmonic constants miss in them, as a share of the whole, at the first of 100, 300 and 600 K where it passes 40%. The test's supercell is smaller than the phonons', and has harmonic constants of its own. A large share need not shift an element's mean frequency much.

| T (K) | All atoms of F2 | O | Na | K | Ca | Cu | Ta | Tl |
| --- | --- | --- | --- | --- | --- | --- | --- | --- |
| 300 | 22% | 21% | 34% | 49% | 25% | 34% | 21% | 34% |

No bar covers anharmonicity beyond the quasi-harmonic level or the functional's error. Even at 100 K the two routes give 14.0 and 7.2 × 10⁻⁶/K for F2, so their difference may be partly numerical. With the force constants interpolated between the supercell's own wave vectors, F2 has imaginary modes down to 0.49i THz, which are left out of any sum that meets them. At q = (0, −2/5, 0) in the conventional cell's reciprocal axes, interpolation gives 0.49i THz, and a supercell that holds that wave vector gives 0.27 THz. So that mode is an artefact of the interpolation. False softness tends to overstate the atoms' thermal motion, and makes other values that hang on the lowest modes less sure. For K in F2 49% of the rms force isn't harmonic at 300 K, so that element's motion is rough from there. No separate long-range electric term is added to the phonons, so the splitting of longitudinal from transverse optical modes is missing at Γ and rough near it. Values above room temperature assume that the phase survives.

## Powder patterns and thermal motion of polymorph F2

DFT here is VASP in r²SCAN+rVV10.

The phonons here are calculated in the learned interatomic potential that was used for the structure search.

A powder pattern is how a laboratory would recognise the phase. The lines' places follow from the cell by Bragg's law, λ = 2d sin θ, and their strengths from the structure factor F = Σ f·exp(−2π² g·U·g)·exp(2πi g·r), summed over the atoms. Here g is the reciprocal vector of length 1/d, r an atom's place, U its tensor of mean square displacements, and f its scattering strength. For X-rays f starts at the atomic number and falls with sin θ/λ, and for neutrons it's a fixed length, which doesn't grow with the atomic number. Both come from standard tables for neutral, natural atoms. The wavelength is set to λ = 1.5406 Å (copper Kα₁) throughout.

Polymorph F2's values are those of ordering F2-1 (Cm, 42 atoms) alone. It stands for 100% of the weight at 300 K, which is its own and that of any other orderings that weren't calculated and are assigned to it. It is periodic, so disorder among the sites isn't included.

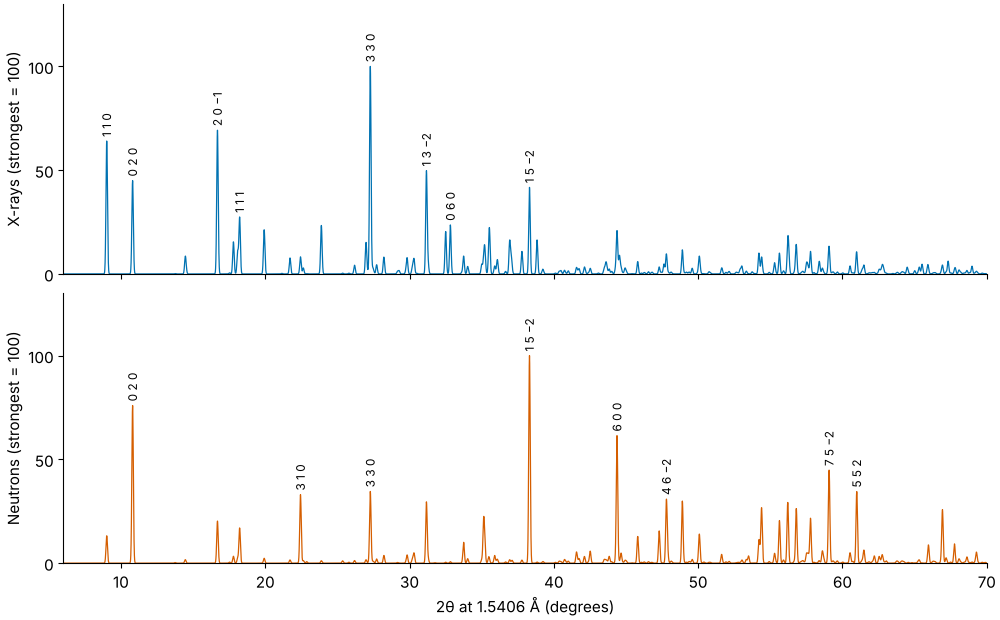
The calculated powder pattern of F2, for X-rays (top) and neutrons (bottom). Lines are given a full width of 0.12°, and some strong peaks are labelled, in the conventional cell of F2, by the reflection that adds the most at their top.

### Polymorph F2

DFT's static cell, in Cm, has a = 12.773, b = 16.304 and c = 6.716 Å, with α = 90.0°, β = 107.4° and γ = 90.0°. The thermal strain comes from the learned potential's phonons in twelve strained cells. To first order it is the elastic compliance times Σ E·γ/V, where E is a mode's energy with its zero-point part, γ its Grüneisen tensor and V the volume. At 300 K that gives 0.53%, 0.32% and 0.47% along a, b and c. The cell then has a = 12.841, b = 16.356 and c = 6.748 Å, with α = 90.0°, β = 107.6° and γ = 90.0°, which is 1.2% larger in volume. The fractional coordinates are left as DFT's.

#### Thermal motion

An atom of mass m has U = Σ E·e·e*/(m·ω²), averaged over the mesh's wave vectors and summed over the branches, where E is a mode's energy with its zero-point part and e the atom's part of its eigenvector. These come from the learned potential's harmonic phonons, on a mesh of 10×6×6. A finite mesh misses a little of the longest waves' motion. At 300 K the distinct sites have the following, in Å², with B = 8π²U for the mean.

| Element and Wyckoff letter | x | y | z | Least U | Middle | Greatest | Mean U | B |
| --- | --- | --- | --- | --- | --- | --- | --- | --- |
| O b | 0.3559 | 0.1103 | 0.4843 | 0.0069 | 0.0081 | 0.0180 | 0.0110 | 0.87 |
| O b | 0.3354 | 0.8921 | 0.8866 | 0.0065 | 0.0081 | 0.0158 | 0.0101 | 0.80 |
| O b | 0.5195 | 0.7773 | 0.2614 | 0.0053 | 0.0075 | 0.0095 | 0.0074 | 0.59 |
| O b | 0.6761 | 0.8936 | 0.1477 | 0.0069 | 0.0092 | 0.0183 | 0.0115 | 0.91 |
| O b | 0.3293 | 0.2807 | 0.4397 | 0.0054 | 0.0077 | 0.0100 | 0.0077 | 0.61 |
| O b | 0.3529 | 0.7196 | 0.9286 | 0.0053 | 0.0080 | 0.0094 | 0.0076 | 0.60 |
| O b | 0.6633 | 0.7221 | 0.1008 | 0.0052 | 0.0080 | 0.0103 | 0.0078 | 0.62 |
| O b | 0.5075 | 0.6095 | 0.2251 | 0.0060 | 0.0084 | 0.0228 | 0.0124 | 0.98 |
| O b | 0.6670 | 0.8920 | 0.5505 | 0.0070 | 0.0096 | 0.0185 | 0.0117 | 0.92 |
| O b | 0.5113 | 0.3931 | 0.8151 | 0.0064 | 0.0090 | 0.0140 | 0.0098 | 0.77 |
| O b | 0.6863 | 0.7208 | 0.5941 | 0.0054 | 0.0077 | 0.0107 | 0.0079 | 0.63 |
| O b | 0.4968 | 0.2231 | 0.7757 | 0.0054 | 0.0069 | 0.0091 | 0.0071 | 0.56 |
| Na a | 0.3731 | 0.0000 | 0.6956 | 0.0078 | 0.0154 | 0.0730 | 0.0321 | 2.53 |
| K a | 0.5223 | 0.0000 | 0.3226 | 0.0183 | 0.0209 | 0.1446 | 0.0613 | 4.84 |
| K a | 0.1748 | 0.0000 | 0.9276 | 0.0131 | 0.0158 | 0.0831 | 0.0373 | 2.95 |
| Ca b | 0.5083 | 0.6774 | 0.5198 | 0.0063 | 0.0065 | 0.0088 | 0.0072 | 0.57 |
| Ca b | 0.6739 | 0.8257 | 0.8501 | 0.0065 | 0.0067 | 0.0095 | 0.0076 | 0.60 |
| Ca b | 0.3411 | 0.1815 | 0.1841 | 0.0060 | 0.0063 | 0.0084 | 0.0069 | 0.54 |
| Cu a | 0.0034 | 0.0000 | 0.2326 | 0.0059 | 0.0116 | 0.0207 | 0.0127 | 1.00 |
| Ta b | 0.5090 | 0.6889 | 0.0116 | 0.0046 | 0.0056 | 0.0057 | 0.0053 | 0.42 |
| Ta b | 0.6740 | 0.8138 | 0.3537 | 0.0047 | 0.0059 | 0.0062 | 0.0056 | 0.44 |
| Ta b | 0.3407 | 0.1858 | 0.6833 | 0.0047 | 0.0055 | 0.0061 | 0.0054 | 0.43 |
| Tl a | 0.7988 | 0.0000 | 0.3244 | 0.0115 | 0.0126 | 0.0216 | 0.0152 | 1.20 |
| Tl a | 0.8616 | 0.0000 | 0.8162 | 0.0169 | 0.0209 | 0.0220 | 0.0199 | 1.58 |

| T (K) | Mean U of O | Mean U of Na | Mean U of K | Mean U of Ca | Mean U of Cu | Mean U of Ta | Mean U of Tl |
| --- | --- | --- | --- | --- | --- | --- | --- |
| 0 | 0.0033 | 0.0056 | 0.0059 | 0.0020 | 0.0023 | 0.0008 | 0.0017 |
| 100 | 0.0045 | 0.0120 | 0.0173 | 0.0031 | 0.0047 | 0.0020 | 0.0060 |
| 200 | 0.0068 | 0.0218 | 0.0332 | 0.0051 | 0.0086 | 0.0037 | 0.0118 |
| 300 | 0.0093 | 0.0321 | 0.0493 | 0.0072 | 0.0127 | 0.0055 | 0.0176 |
| 400 | 0.0120 | 0.0424 | 0.0655 | 0.0094 | 0.0168 | 0.0072 | 0.0234 |
| 600 | 0.0175 | 0.0633 | 0.0981 | 0.0140 | 0.0251 | 0.0108 | 0.0351 |
| 900 | 0.0260 | 0.0947 | 0.1470 | 0.0208 | 0.0376 | 0.0162 | 0.0526 |

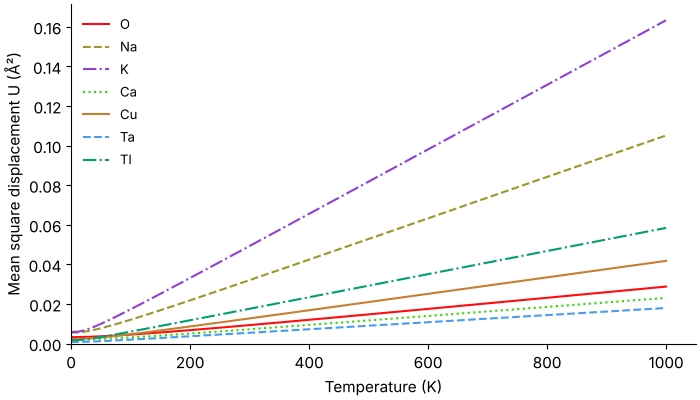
The harmonic mean square displacement along one direction in F2, averaged over directions and over each element's atoms. What remains at 0 K is zero-point motion.

#### The strongest X-ray line, worked through

For 3 3 0, d = 3.2663 Å, so 2θ = 27.28° and sin θ/λ = 0.1531 per Å. Each element's sum is over its atoms in the calculated cell of 42, and holds their phases and thermal factors.

| Element | f (electrons) | Sum, real part | Imaginary part |
| --- | --- | --- | --- |
| O | 6.42 | 0.751 | 0.026 |
| Na | 8.98 | 0.669 | 0.621 |
| K | 15.15 | −1.836 | −0.539 |
| Ca | 15.63 | −5.720 | −0.843 |
| Cu | 25.25 | 0.970 | 0.061 |
| Ta | 64.98 | −5.449 | −0.818 |
| Tl | 72.65 | −1.606 | 0.103 |

Adding f times each sum gives |F| = 555.8 electrons. The line's strength is |F|² times the number of equivalent reflections, 4, times the Lorentz and polarisation factor (1 + cos²2θ)/(sin²θ·cos θ) = 33.1. Neutrons have the same form without the factor 1 + cos²2θ.

#### Lines

From 2θ = 3.1° to 70°, 139 distinct reflections reach 1% of the strongest for X-rays or for neutrons. Reflections that overlap are listed apart.

| h k l | d (Å) | 2θ (°) | Equivalents | X-ray F (electrons) | X-ray strength (strongest = 100) | Neutron F (fm) | Neutron strength (strongest = 100) |
| --- | --- | --- | --- | --- | --- | --- | --- |
| 1 1 0 | 9.7990 | 9.02 | 4 | 143.0 | 64.1 | 14.9 | 13.2 |
| 0 2 0 | 8.1778 | 10.81 | 2 | 203.4 | 45.0 | 60.6 | 75.9 |
| 2 0 0 | 6.1193 | 14.46 | 2 | 114.1 | 7.8 | 12.0 | 1.7 |
| 1 1 −1 | 6.0970 | 14.52 | 4 | 32.5 | 1.3 | 0.5 | 0.0 |
| 2 0 −1 | 5.3074 | 16.69 | 2 | 392.5 | 69.3 | 48.1 | 20.3 |
| 1 3 0 | 4.9801 | 17.80 | 4 | 140.1 | 15.5 | 14.6 | 3.3 |
| 2 2 0 | 4.8995 | 18.09 | 4 | 117.9 | 10.6 | 12.2 | 2.2 |
| 1 1 1 | 4.8631 | 18.23 | 4 | 190.2 | 27.2 | 33.9 | 16.9 |
| 2 2 −1 | 4.4520 | 19.93 | 4 | 184.7 | 21.3 | 13.7 | 2.3 |
| 0 4 0 | 4.0889 | 21.72 | 2 | 171.6 | 7.7 | 17.1 | 1.5 |
| 3 1 0 | 3.9583 | 22.44 | 4 | 130.0 | 8.2 | 58.0 | 33.0 |
| 3 1 −1 | 3.9245 | 22.64 | 4 | 77.6 | 2.9 | 11.3 | 1.2 |
| 1 3 1 | 3.7219 | 23.89 | 4 | 233.6 | 23.4 | 11.6 | 1.2 |
| 2 2 1 | 3.5089 | 25.36 | 4 | 32.0 | 0.4 | 12.0 | 1.1 |
| 2 4 0 | 3.3998 | 26.19 | 4 | 109.1 | 4.2 | 13.1 | 1.3 |
| 1 1 −2 | 3.3015 | 26.98 | 4 | 213.9 | 15.2 | 15.4 | 1.6 |
| 2 0 −2 | 3.2853 | 27.12 | 2 | 80.0 | 1.0 | 6.5 | 0.1 |
| 3 3 0 | 3.2663 | 27.28 | 4 | 555.8 | 100.0 | 71.5 | 34.5 |
| 3 3 −1 | 3.2473 | 27.44 | 4 | 87.8 | 2.5 | 9.9 | 0.7 |
| 2 4 −1 | 3.2391 | 27.51 | 4 | 56.7 | 1.0 | 8.7 | 0.5 |
| 0 0 2 | 3.2156 | 27.72 | 2 | 168.5 | 4.4 | 24.7 | 2.0 |
| 1 5 0 | 3.1602 | 28.22 | 4 | 128.3 | 5.0 | 15.9 | 1.6 |
| 4 0 −1 | 3.1586 | 28.23 | 2 | 146.7 | 3.2 | 26.1 | 2.2 |
| 4 0 0 | 3.0597 | 29.16 | 2 | 92.7 | 1.2 | 10.5 | 0.3 |
| 2 2 −2 | 3.0485 | 29.27 | 4 | 74.7 | 1.6 | 2.9 | 0.1 |
| 3 1 1 | 3.0005 | 29.75 | 4 | 72.8 | 1.4 | 8.4 | 0.4 |
| 0 2 2 | 2.9926 | 29.83 | 4 | 166.7 | 7.4 | 26.0 | 3.9 |
| 3 1 −2 | 2.9567 | 30.20 | 4 | 120.3 | 3.8 | 18.8 | 2.0 |
| 4 2 −1 | 2.9465 | 30.31 | 4 | 165.5 | 7.1 | 29.3 | 4.8 |
| 1 3 −2 | 2.8671 | 31.17 | 4 | 443.4 | 47.9 | 74.3 | 29.0 |
| 4 2 0 | 2.8657 | 31.19 | 4 | 79.3 | 1.5 | 8.5 | 0.4 |
| 1 1 2 | 2.8571 | 31.28 | 4 | 144.3 | 5.0 | 20.9 | 2.3 |
| 1 5 1 | 2.7524 | 32.50 | 4 | 303.0 | 20.4 | 9.6 | 0.4 |
| 0 6 0 | 2.7259 | 32.83 | 2 | 465.7 | 23.6 | 17.2 | 0.7 |
| 4 0 −2 | 2.6537 | 33.75 | 2 | 289.5 | 8.6 | 66.5 | 10.0 |
| 3 3 −2 | 2.6325 | 34.03 | 4 | 134.3 | 3.6 | 22.0 | 2.2 |
| 1 3 2 | 2.5615 | 35.00 | 4 | 132.5 | 3.3 | 17.2 | 1.2 |
| 2 4 −2 | 2.5610 | 35.01 | 4 | 81.0 | 1.2 | 7.9 | 0.3 |
| 3 5 0 | 2.5520 | 35.14 | 4 | 183.2 | 6.3 | 68.3 | 19.6 |
| 2 0 2 | 2.5467 | 35.21 | 2 | 344.5 | 11.1 | 59.5 | 7.4 |
| 0 4 2 | 2.5276 | 35.49 | 4 | 146.7 | 4.0 | 23.7 | 2.3 |
| 4 2 −2 | 2.5241 | 35.54 | 4 | 326.7 | 19.5 | 14.2 | 0.8 |
| 4 4 −1 | 2.4996 | 35.90 | 4 | 145.7 | 3.8 | 30.2 | 3.7 |
| 2 6 0 | 2.4900 | 36.04 | 4 | 105.9 | 2.0 | 14.7 | 0.9 |
| 4 0 1 | 2.4863 | 36.10 | 2 | 253.3 | 5.7 | 25.9 | 1.3 |
| 4 4 0 | 2.4497 | 36.65 | 4 | 84.4 | 1.2 | 12.5 | 0.6 |
| 2 2 2 | 2.4316 | 36.94 | 4 | 302.9 | 15.4 | 20.6 | 1.6 |
| 2 6 −1 | 2.4248 | 37.04 | 4 | 211.7 | 7.5 | 6.2 | 0.1 |
| 5 1 0 | 2.4208 | 37.11 | 4 | 81.3 | 1.1 | 18.4 | 1.3 |
| 4 2 1 | 2.3788 | 37.79 | 4 | 260.6 | 10.9 | 20.0 | 1.5 |
| 1 5 −2 | 2.3475 | 38.31 | 4 | 518.4 | 41.7 | 166.9 | 100.0 |
| 5 3 −1 | 2.3170 | 38.84 | 4 | 329.7 | 16.4 | 12.2 | 0.5 |
| 1 7 0 | 2.2951 | 39.22 | 4 | 113.4 | 1.9 | 13.0 | 0.6 |
| 4 4 −2 | 2.2260 | 40.49 | 4 | 107.4 | 1.6 | 14.8 | 0.7 |
| 3 5 −2 | 2.2135 | 40.73 | 4 | 111.4 | 1.7 | 22.2 | 1.6 |
| 3 1 2 | 2.1996 | 41.00 | 4 | 104.6 | 1.5 | 16.5 | 0.9 |
| 3 1 −3 | 2.1708 | 41.57 | 4 | 88.2 | 1.0 | 37.5 | 4.4 |
| 1 5 2 | 2.1707 | 41.57 | 4 | 123.5 | 2.0 | 17.3 | 0.9 |
| 2 4 2 | 2.1617 | 41.75 | 4 | 137.0 | 2.4 | 26.1 | 2.1 |
| 0 0 3 | 2.1437 | 42.12 | 2 | 224.1 | 3.2 | 46.1 | 3.2 |
| 4 4 1 | 2.1244 | 42.52 | 4 | 121.6 | 1.8 | 43.2 | 5.6 |
| 0 6 2 | 2.0793 | 43.49 | 4 | 150.1 | 2.6 | 23.4 | 1.6 |
| 0 2 3 | 2.0737 | 43.61 | 4 | 193.6 | 4.4 | 16.7 | 0.8 |
| 5 1 1 | 2.0704 | 43.68 | 4 | 103.4 | 1.2 | 15.0 | 0.6 |
| 4 6 −1 | 2.0637 | 43.83 | 4 | 136.4 | 2.1 | 31.8 | 2.9 |
| 3 3 2 | 2.0559 | 44.01 | 4 | 105.1 | 1.3 | 15.5 | 0.7 |
| 0 8 0 | 2.0445 | 44.27 | 2 | 190.8 | 2.0 | 22.8 | 0.7 |
| 6 0 0 | 2.0398 | 44.38 | 2 | 606.1 | 20.5 | 210.6 | 61.3 |
| 3 3 −3 | 2.0323 | 44.55 | 4 | 275.0 | 8.4 | 12.8 | 0.4 |
| 3 7 0 | 2.0275 | 44.66 | 4 | 160.1 | 2.8 | 41.9 | 4.8 |
| 5 5 −1 | 2.0158 | 44.93 | 4 | 157.6 | 2.7 | 21.4 | 1.2 |
| 4 2 −3 | 2.0118 | 45.03 | 4 | 97.3 | 1.0 | 18.0 | 0.9 |
| 6 2 0 | 1.9791 | 45.81 | 4 | 239.2 | 6.0 | 70.1 | 12.9 |
| 5 3 1 | 1.9493 | 46.55 | 4 | 100.9 | 1.0 | 15.7 | 0.6 |
| 1 7 −2 | 1.9203 | 47.30 | 4 | 186.6 | 3.4 | 79.2 | 15.5 |
| 2 8 −1 | 1.9078 | 47.63 | 4 | 223.4 | 4.8 | 4.4 | 0.0 |
| 4 6 −2 | 1.9015 | 47.80 | 4 | 317.9 | 9.6 | 108.6 | 28.7 |
| 0 4 3 | 1.8986 | 47.87 | 4 | 54.7 | 0.3 | 49.8 | 6.0 |
| 2 6 2 | 1.8609 | 48.90 | 4 | 359.9 | 11.6 | 113.1 | 29.9 |
| 4 6 1 | 1.8370 | 49.58 | 4 | 146.5 | 1.9 | 22.0 | 1.1 |
| 7 1 −1 | 1.8221 | 50.02 | 4 | 117.0 | 1.2 | 19.3 | 0.8 |
| 3 5 −3 | 1.8199 | 50.08 | 4 | 271.9 | 6.3 | 73.9 | 12.3 |
| 1 7 2 | 1.8199 | 50.08 | 4 | 133.6 | 1.5 | 22.9 | 1.2 |
| 1 9 0 | 1.7976 | 50.75 | 4 | 111.3 | 1.0 | 13.0 | 0.4 |
| 6 0 −3 | 1.7691 | 51.62 | 2 | 218.1 | 1.9 | 60.7 | 3.9 |
| 7 1 −2 | 1.7680 | 51.66 | 4 | 125.0 | 1.2 | 12.9 | 0.4 |
| 6 2 −3 | 1.7291 | 52.91 | 4 | 170.1 | 2.2 | 13.0 | 0.3 |
| 5 7 −1 | 1.7257 | 53.02 | 4 | 180.5 | 2.4 | 9.4 | 0.2 |
| 0 8 2 | 1.7253 | 53.04 | 4 | 131.5 | 1.3 | 25.5 | 1.3 |
| 4 8 −1 | 1.7163 | 53.34 | 4 | 134.8 | 1.3 | 29.5 | 1.8 |
| 1 9 1 | 1.7116 | 53.49 | 4 | 22.0 | 0.0 | 40.4 | 3.3 |
| 5 1 2 | 1.7043 | 53.74 | 4 | 118.8 | 1.0 | 5.4 | 0.1 |
| 7 3 −2 | 1.6908 | 54.21 | 4 | 367.4 | 9.6 | 69.8 | 9.6 |
| 3 1 3 | 1.6888 | 54.28 | 4 | 91.4 | 0.6 | 39.3 | 3.0 |
| 2 0 −4 | 1.6855 | 54.39 | 2 | 384.1 | 5.2 | 154.1 | 23.3 |
| 0 6 3 | 1.6851 | 54.40 | 4 | 197.6 | 2.7 | 39.8 | 3.1 |
| 3 9 0 | 1.6600 | 55.29 | 4 | 265.1 | 4.8 | 46.8 | 4.2 |
| 2 2 −4 | 1.6508 | 55.63 | 4 | 367.0 | 9.0 | 102.1 | 19.8 |
| 0 10 0 | 1.6356 | 56.19 | 2 | 425.0 | 5.9 | 136.4 | 17.3 |
| 5 3 2 | 1.6348 | 56.22 | 4 | 397.4 | 10.3 | 83.6 | 13.0 |
| 6 6 0 | 1.6332 | 56.28 | 4 | 314.1 | 6.4 | 7.8 | 0.1 |
| 3 3 3 | 1.6210 | 56.74 | 4 | 191.8 | 2.4 | 18.8 | 0.6 |
| 4 8 −2 | 1.6196 | 56.80 | 4 | 449.1 | 12.9 | 118.9 | 25.9 |
| 8 0 −1 | 1.6014 | 57.50 | 2 | 370.7 | 4.3 | 65.8 | 3.9 |
| 1 9 −2 | 1.5996 | 57.57 | 4 | 185.3 | 2.1 | 30.7 | 1.7 |
| 3 7 −3 | 1.5979 | 57.64 | 4 | 170.5 | 1.8 | 43.2 | 3.3 |
| 2 8 2 | 1.5943 | 57.78 | 4 | 420.2 | 10.8 | 109.9 | 21.6 |
| 4 8 1 | 1.5791 | 58.39 | 4 | 300.9 | 5.4 | 20.7 | 0.8 |
| 5 1 −4 | 1.5739 | 58.60 | 4 | 213.2 | 2.7 | 56.5 | 5.6 |
| 8 2 −1 | 1.5716 | 58.70 | 4 | 103.0 | 0.6 | 33.7 | 2.0 |
| 7 1 1 | 1.5639 | 59.02 | 4 | 187.3 | 2.1 | 46.9 | 3.8 |
| 2 10 −1 | 1.5630 | 59.05 | 4 | 241.5 | 3.4 | 44.7 | 3.4 |
| 7 5 −2 | 1.5624 | 59.08 | 4 | 390.2 | 8.9 | 151.4 | 39.6 |
| 1 1 4 | 1.5285 | 60.52 | 4 | 263.1 | 3.8 | 54.1 | 4.9 |
| 5 3 −4 | 1.5187 | 60.96 | 4 | 275.2 | 4.1 | 35.7 | 2.1 |
| 5 5 2 | 1.5180 | 60.99 | 4 | 360.1 | 7.1 | 141.2 | 32.8 |
| 7 3 1 | 1.5096 | 61.36 | 4 | 195.4 | 2.1 | 27.6 | 1.2 |
| 3 5 3 | 1.5069 | 61.48 | 4 | 280.1 | 4.2 | 61.8 | 6.2 |
| 8 4 −1 | 1.4911 | 62.21 | 4 | 122.0 | 0.8 | 46.5 | 3.5 |
| 6 6 −3 | 1.4840 | 62.54 | 4 | 202.6 | 2.1 | 44.6 | 3.2 |
| 5 9 −1 | 1.4818 | 62.64 | 4 | 157.5 | 1.3 | 21.6 | 0.7 |
| 0 8 3 | 1.4795 | 62.75 | 4 | 260.4 | 3.5 | 49.2 | 3.8 |
| 1 3 4 | 1.4778 | 62.83 | 4 | 209.5 | 2.2 | 17.6 | 0.5 |
| 6 8 0 | 1.4440 | 64.48 | 4 | 253.2 | 3.1 | 2.9 | 0.0 |
| 2 6 −4 | 1.4336 | 65.00 | 4 | 181.4 | 1.6 | 8.7 | 0.1 |
| 1 11 1 | 1.4273 | 65.32 | 4 | 256.4 | 3.1 | 29.0 | 1.2 |
| 5 5 −4 | 1.4237 | 65.51 | 4 | 317.5 | 4.7 | 8.9 | 0.1 |
| 7 5 1 | 1.4162 | 65.90 | 4 | 286.4 | 3.8 | 25.2 | 0.9 |
| 7 7 −2 | 1.4151 | 65.96 | 4 | 139.2 | 0.9 | 71.7 | 7.5 |
| 3 9 −3 | 1.3986 | 66.84 | 4 | 129.2 | 0.7 | 27.9 | 1.1 |
| 3 11 0 | 1.3970 | 66.93 | 4 | 299.2 | 4.0 | 132.5 | 25.3 |
| 4 10 −2 | 1.3924 | 67.18 | 4 | 141.9 | 0.9 | 42.3 | 2.6 |
| 1 5 4 | 1.3898 | 67.32 | 4 | 374.8 | 6.2 | 8.4 | 0.1 |
| 5 7 2 | 1.3818 | 67.76 | 4 | 169.1 | 1.2 | 81.0 | 9.3 |
| 8 6 −1 | 1.3808 | 67.82 | 4 | 232.6 | 2.3 | 3.7 | 0.0 |
| 2 10 2 | 1.3762 | 68.07 | 4 | 188.7 | 1.5 | 35.2 | 1.7 |
| 4 10 1 | 1.3664 | 68.63 | 4 | 170.0 | 1.2 | 39.3 | 2.1 |
| 1 11 −2 | 1.3604 | 68.97 | 4 | 299.1 | 3.7 | 20.1 | 0.6 |
| 9 1 0 | 1.3552 | 69.28 | 4 | 171.8 | 1.2 | 61.9 | 5.3 |

### Limits

As a test, six supercells were drawn from the harmonic phonons' own distribution of displacements, with zero-point motion. This is the rms force that the harmonic constants miss in them, as a share of the whole, at the first of 100, 300 and 600 K where it passes 40%. The test's supercell is smaller than the phonons', and has harmonic constants of its own. A large share need not shift an element's mean frequency much.

| T (K) | All atoms of F2 | O | Na | K | Ca | Cu | Ta | Tl |
| --- | --- | --- | --- | --- | --- | --- | --- | --- |
| 300 | 22% | 21% | 34% | 49% | 25% | 34% | 21% | 34% |

Texture, absorption, anomalous scattering and diffuse scattering are left out. Each ordering is periodic, so lines that come only from its order would be weaker, broader or absent in a disordered sample. With the force constants interpolated between the supercell's own wave vectors, F2 has imaginary modes down to 0.49i THz, which are left out of any sum that meets them. At q = (0, −2/5, 0) in the conventional cell's reciprocal axes, interpolation gives 0.49i THz, and a supercell that holds that wave vector gives 0.27 THz. So that mode is an artefact of the interpolation. False softness tends to overstate the atoms' thermal motion, and makes other values that hang on the lowest modes less sure. For K in F2 49% of the rms force isn't harmonic at 300 K, so that element's motion is rough from there. No separate long-range electric term is added to the phonons, so the splitting of longitudinal from transverse optical modes is missing at Γ and rough near it.

## Local structure and the atoms' vibrations of polymorph F2

The phonons here are calculated in the learned interatomic potential that was used for the structure search.

Total scattering and X-ray absorption fine structure see distances between atoms, blurred by vibration. Neighbours tend to move together, so the blur is less than their separate motions would give. For two atoms joined by the unit vector d, the mean square relative displacement is σ² = d·U₁·d + d·U₂·d − 2⟨(d·u₁)(d·u₂)⟩, where U is an atom's own mean square displacement and the last term is summed over all the phonons with their phases.

Polymorph F2's values are those of ordering F2-1 (Cm, 42 atoms) alone. It stands for 100% of the weight at 300 K, which is its own and that of any other orderings that weren't calculated and are assigned to it. It is periodic, so disorder among the sites isn't included.

### Polymorph F2

The phonons are the learned potential's, from a supercell of 2562 atoms and a mesh of 10×6×6 wave vectors. Distances are those of its static structure, with no thermal expansion.

#### Near contacts

Each row is a set of contacts that symmetry makes equal, in the first shell of its two elements. Two elements are listed if their shortest distance is within 1.25 times the larger of their nearest-neighbour distances. A shell ends at the widest gap in their distances that begins within 1.35 times the shortest. σ² is in Å². The last column is the share of the two atoms' separate motion at 300 K that their moving together removes.

| Pair | Length (Å) | In the primitive cell | σ² at 20 K | σ² at 100 K | σ² at 200 K | σ² at 300 K | σ² at 450 K | σ² at 600 K | Correlation |
| --- | --- | --- | --- | --- | --- | --- | --- | --- | --- |
| Na–O | 2.269 | 2 | 0.0052 | 0.0058 | 0.0074 | 0.0096 | 0.0133 | 0.0173 | 52% |
| Na–O | 2.320 | 2 | 0.0056 | 0.0064 | 0.0086 | 0.0113 | 0.0158 | 0.0206 | 45% |
| K–O | 2.660 | 2 | 0.0060 | 0.0071 | 0.0103 | 0.0142 | 0.0203 | 0.0266 | 46% |
| K–O | 2.666 | 2 | 0.0066 | 0.0087 | 0.0135 | 0.0189 | 0.0274 | 0.0361 | 47% |
| K–O | 2.777 | 2 | 0.0065 | 0.0088 | 0.0139 | 0.0197 | 0.0286 | 0.0377 | 28% |
| K–O | 3.153 | 2 | 0.0147 | 0.0373 | 0.0702 | 0.1039 | 0.1548 | 0.2060 | −7% |
| K–O | 3.194 | 2 | 0.0127 | 0.0333 | 0.0629 | 0.0932 | 0.1389 | 0.1847 | −9% |
| Ca–O | 2.267 | 2 | 0.0035 | 0.0036 | 0.0042 | 0.0052 | 0.0069 | 0.0087 | 66% |
| Ca–O | 2.272 | 2 | 0.0037 | 0.0039 | 0.0045 | 0.0056 | 0.0075 | 0.0096 | 66% |
| Ca–O | 2.276 | 2 | 0.0033 | 0.0035 | 0.0041 | 0.0050 | 0.0067 | 0.0085 | 57% |
| Ca–O | 2.284 | 2 | 0.0038 | 0.0039 | 0.0047 | 0.0058 | 0.0078 | 0.0099 | 66% |
| Ca–O | 2.285 | 2 | 0.0034 | 0.0035 | 0.0042 | 0.0052 | 0.0069 | 0.0088 | 56% |
| Ca–O | 2.295 | 2 | 0.0037 | 0.0039 | 0.0047 | 0.0058 | 0.0078 | 0.0100 | 60% |
| Ca–O | 2.295 | 2 | 0.0039 | 0.0040 | 0.0047 | 0.0058 | 0.0079 | 0.0100 | 64% |
| Ca–O | 2.295 | 2 | 0.0035 | 0.0036 | 0.0044 | 0.0055 | 0.0073 | 0.0093 | 56% |
| Ca–O | 2.296 | 2 | 0.0035 | 0.0036 | 0.0044 | 0.0055 | 0.0073 | 0.0094 | 55% |
| Ca–O | 2.306 | 2 | 0.0035 | 0.0037 | 0.0045 | 0.0056 | 0.0075 | 0.0096 | 56% |
| Ca–O | 2.316 | 2 | 0.0036 | 0.0038 | 0.0047 | 0.0059 | 0.0079 | 0.0102 | 54% |
| Ca–O | 2.317 | 2 | 0.0039 | 0.0041 | 0.0048 | 0.0061 | 0.0082 | 0.0105 | 59% |
| Ca–O | 2.391 | 2 | 0.0047 | 0.0050 | 0.0063 | 0.0082 | 0.0113 | 0.0147 | 52% |
| Ca–O | 2.391 | 2 | 0.0046 | 0.0049 | 0.0062 | 0.0080 | 0.0111 | 0.0144 | 51% |
| Ca–O | 2.395 | 2 | 0.0046 | 0.0049 | 0.0062 | 0.0081 | 0.0112 | 0.0145 | 51% |
| Ca–O | 2.410 | 2 | 0.0048 | 0.0052 | 0.0067 | 0.0087 | 0.0121 | 0.0157 | 49% |
| Ca–O | 2.411 | 2 | 0.0048 | 0.0052 | 0.0068 | 0.0089 | 0.0124 | 0.0160 | 50% |
| Ca–O | 2.451 | 2 | 0.0052 | 0.0058 | 0.0077 | 0.0102 | 0.0144 | 0.0188 | 45% |
| Cu–O | 1.798 | 2 | 0.0020 | 0.0020 | 0.0021 | 0.0023 | 0.0028 | 0.0034 | 81% |
| Ta–O | 1.851 | 2 | 0.0016 | 0.0016 | 0.0017 | 0.0018 | 0.0021 | 0.0026 | 86% |
| Ta–O | 1.865 | 2 | 0.0017 | 0.0017 | 0.0017 | 0.0019 | 0.0022 | 0.0027 | 86% |
| Ta–O | 1.877 | 2 | 0.0017 | 0.0017 | 0.0018 | 0.0019 | 0.0023 | 0.0027 | 84% |
| Ta–O | 1.881 | 2 | 0.0018 | 0.0018 | 0.0019 | 0.0021 | 0.0026 | 0.0031 | 83% |
| Ta–O | 1.905 | 2 | 0.0019 | 0.0019 | 0.0020 | 0.0023 | 0.0028 | 0.0034 | 82% |
| Ta–O | 1.926 | 2 | 0.0018 | 0.0018 | 0.0020 | 0.0022 | 0.0027 | 0.0033 | 82% |
| Ta–O | 1.957 | 2 | 0.0019 | 0.0020 | 0.0022 | 0.0025 | 0.0031 | 0.0038 | 77% |
| Ta–O | 1.967 | 2 | 0.0020 | 0.0020 | 0.0022 | 0.0026 | 0.0032 | 0.0039 | 76% |
| Ta–O | 1.970 | 2 | 0.0020 | 0.0020 | 0.0022 | 0.0025 | 0.0032 | 0.0039 | 77% |
| Ta–O | 1.970 | 2 | 0.0020 | 0.0020 | 0.0022 | 0.0025 | 0.0032 | 0.0039 | 77% |
| Ta–O | 1.976 | 2 | 0.0020 | 0.0020 | 0.0022 | 0.0026 | 0.0032 | 0.0040 | 76% |
| Ta–O | 1.995 | 2 | 0.0021 | 0.0021 | 0.0024 | 0.0027 | 0.0035 | 0.0043 | 74% |
| Ta–O | 2.115 | 2 | 0.0027 | 0.0029 | 0.0034 | 0.0042 | 0.0057 | 0.0072 | 66% |
| Ta–O | 2.179 | 2 | 0.0031 | 0.0034 | 0.0043 | 0.0054 | 0.0075 | 0.0096 | 60% |
| Ta–O | 2.185 | 2 | 0.0032 | 0.0034 | 0.0044 | 0.0056 | 0.0077 | 0.0099 | 58% |
| Ta–O | 2.219 | 2 | 0.0033 | 0.0036 | 0.0046 | 0.0060 | 0.0082 | 0.0107 | 56% |
| Ta–O | 2.228 | 2 | 0.0034 | 0.0038 | 0.0048 | 0.0063 | 0.0087 | 0.0113 | 55% |
| Ta–O | 2.234 | 2 | 0.0034 | 0.0037 | 0.0048 | 0.0062 | 0.0086 | 0.0111 | 57% |
| Tl–O | 2.368 | 2 | 0.0037 | 0.0044 | 0.0060 | 0.0081 | 0.0114 | 0.0149 | 64% |
| Tl–O | 2.569 | 2 | 0.0053 | 0.0084 | 0.0138 | 0.0196 | 0.0287 | 0.0380 | 39% |
| Tl–Cu | 2.924 | 1 | 0.0036 | 0.0067 | 0.0121 | 0.0179 | 0.0266 | 0.0353 | 49% |
| Tl–Cu | 2.945 | 1 | 0.0038 | 0.0070 | 0.0128 | 0.0189 | 0.0281 | 0.0374 | 46% |

Where a shell is narrow, a measurement sees its thermal σ² and the static variance of its lengths added together. By kind, and split at any gap of over 0.2 Å, these are:

| Pair | Contacts in the primitive cell | Mean length (Å) | Static variance (Å²) | Thermal σ² at 20 K (Å²) | At 300 K | Range of lengths (Å) | Range of σ² at 300 K |
| --- | --- | --- | --- | --- | --- | --- | --- |
| Na–O | 4 | 2.295 | 0.0007 | 0.0054 | 0.0105 | 2.269 to 2.320 | 0.0096 to 0.0113 |
| K–O from 2.66 Å | 6 | 2.701 | 0.0029 | 0.0064 | 0.0176 | 2.660 to 2.777 | 0.0142 to 0.0197 |
| K–O from 3.15 Å | 4 | 3.173 | 0.0004 | 0.0137 | 0.0985 | 3.153 to 3.194 | 0.0932 to 0.1039 |
| Ca–O | 36 | 2.331 | 0.0033 | 0.0040 | 0.0066 | 2.267 to 2.451 | 0.0050 to 0.0102 |
| Cu–O | 2 | 1.798 | 0.0000 | 0.0020 | 0.0023 | 1.798 to 1.798 | 0.0023 to 0.0023 |
| Ta–O | 36 | 2.017 | 0.0177 | 0.0023 | 0.0034 | 1.851 to 2.234 | 0.0018 to 0.0063 |
| Tl–O from 2.37 Å | 2 | 2.368 | 0.0000 | 0.0037 | 0.0081 | 2.368 to 2.368 | 0.0081 to 0.0081 |
| Tl–O from 2.57 Å | 2 | 2.569 | 0.0000 | 0.0053 | 0.0196 | 2.569 to 2.569 | 0.0196 to 0.0196 |
| Tl–Cu | 2 | 2.934 | 0.0001 | 0.0037 | 0.0184 | 2.924 to 2.945 | 0.0179 to 0.0189 |

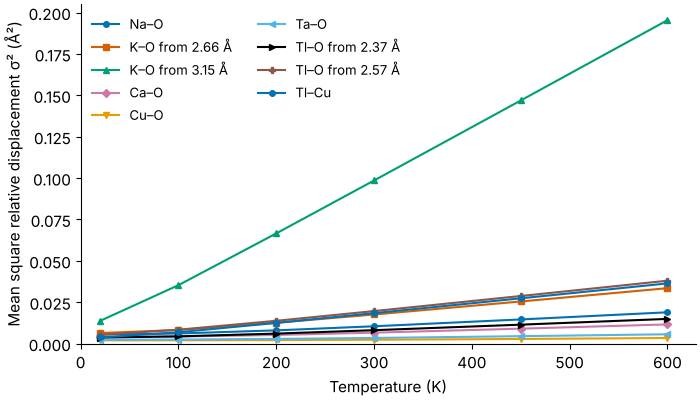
The mean σ² of each kind of near contact in F2. A stiff bond has a small value that rises slowly.

#### Pair distribution

Every pair within 13.5 Å adds a Gaussian of variance σ² at its distance. With ρᵢⱼ(r) the pairs of two elements per Å and per atom, each counted from both of its atoms, ρ the atoms per Å³ and w an element's weight, G(r) = Σ wᵢ·wⱼ·ρᵢⱼ(r)/(⟨w⟩²·r) − 4πr·ρ. Here ρ = 1/15.961. For X-rays w is taken as the atomic number, and for neutrons it is the natural element's scattering length in pymatgen's table. At 300 K, in 1/Å²:

| r (Å) | X-rays | neutrons |
| --- | --- | --- |
| 1.20 | −0.94 | −0.94 |
| 1.30 | −1.02 | −1.02 |
| 1.40 | −1.10 | −1.10 |
| 1.50 | −1.18 | −1.18 |
| 1.60 | −1.26 | −1.26 |
| 1.70 | −1.31 | −1.26 |
| 1.80 | −0.53 | −0.06 |
| 1.90 | 1.71 | 2.13 |
| 2.00 | 0.73 | 1.01 |
| 2.10 | −0.73 | −0.54 |
| 2.20 | 0.00 | 0.99 |
| 2.30 | −0.10 | 1.77 |
| 2.40 | −0.97 | 0.26 |
| 2.50 | −1.49 | −0.56 |
| 2.60 | −1.69 | −0.81 |
| 2.70 | −1.64 | 0.05 |
| 2.80 | −1.51 | 0.70 |
| 2.90 | −1.47 | 0.01 |
| 3.00 | −1.27 | −0.20 |
| 3.10 | −1.16 | −0.58 |
| 3.20 | −0.16 | −0.73 |
| 3.30 | 6.68 | 0.58 |
| 3.40 | 4.95 | 1.22 |
| 3.50 | 2.94 | 0.98 |
| 3.60 | 0.35 | −0.39 |
| 3.70 | −0.62 | −1.14 |
| 3.80 | −0.49 | −0.38 |
| 3.90 | 0.17 | 0.89 |
| 4.00 | 0.61 | 1.13 |
| 4.10 | 0.42 | 0.35 |
| 4.20 | −0.90 | −0.76 |
| 4.30 | −1.69 | −1.25 |
| 4.40 | −1.58 | −0.99 |
| 4.50 | −1.06 | −0.30 |
| 4.60 | −1.31 | −0.21 |
| 4.70 | −1.47 | −0.36 |
| 4.80 | −1.03 | −0.05 |
| 4.90 | −0.67 | 0.12 |
| 5.00 | −0.88 | −0.39 |
| 5.10 | 0.48 | 0.14 |
| 5.20 | 1.85 | 1.09 |
| 5.30 | 1.57 | 1.67 |
| 5.40 | 1.75 | 1.79 |
| 5.50 | 0.45 | 0.62 |
| 5.60 | −0.80 | −0.64 |
| 5.70 | −0.73 | −1.20 |
| 5.80 | 0.15 | −1.22 |
| 5.90 | 0.02 | −0.95 |
| 6.00 | −1.17 | −0.65 |
| 6.10 | −1.59 | −0.69 |
| 6.20 | −1.65 | −0.88 |
| 6.30 | −1.86 | −0.95 |
| 6.40 | −2.00 | −0.73 |
| 6.50 | −0.76 | 0.53 |
| 6.60 | 2.26 | 1.71 |
| 6.70 | 5.63 | 1.77 |
| 6.80 | 4.39 | 1.03 |
| 6.90 | 2.29 | 0.86 |
| 7.00 | 1.06 | 0.55 |
| 7.10 | −0.27 | −0.64 |
| 7.20 | −0.87 | −1.25 |
| 7.30 | −1.63 | −1.59 |
| 7.40 | −2.62 | −1.83 |
| 7.50 | −2.67 | −1.32 |
| 7.60 | −1.47 | −0.28 |
| 7.70 | −0.12 | 0.74 |
| 7.80 | −0.19 | 0.82 |
| 7.90 | 0.00 | 0.20 |
| 8.00 | 2.07 | 0.14 |

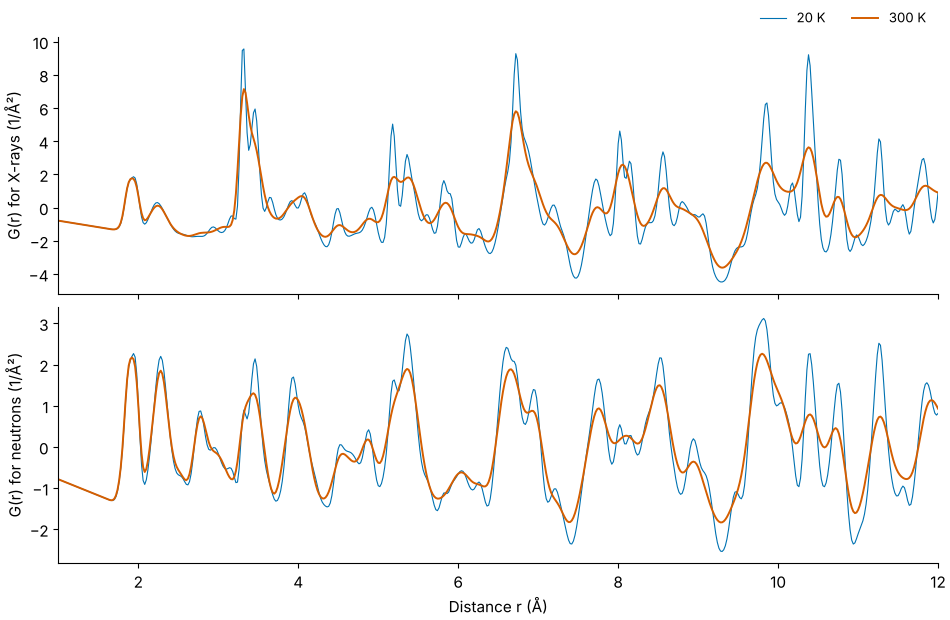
The reduced pair distribution function of F2 at 20 and 300 K, weighted for X-rays and for neutrons. The peaks' widths come from harmonic vibration alone, with no instrument's blur.

#### Kinetic energies and isotopes

An atom's kinetic energy K is half of its share of every mode's energy, and its mean force constant is its mass times its mean square angular frequency. K exceeds the classical 3kT/2 by an amount that, when hot, goes as the force constant over the mass, so among one element's sites the stiffest draws the heavy isotopes most. Modes too soft to count elsewhere are given their classical energy here. For a nominal isotope one unit heavier than the element's mean mass m, whether or not it has one, ln β = (K/kT − 3/2)/(m + 1), to first order in the mass. For the first site below at 300 K that is (54.102/25.852 − 1.5)/(16.00 + 1) = 34.87×10⁻³. Between two phases at equilibrium the difference of their 1000 ln β is the vibrational part of the fractionation, per thousand. In the heaviest elements the nucleus's size matters more.

| Element | Atoms | Nearest neighbour (Å) | K at 20 K (meV) | K at 300 K | K at 600 K | Force constant (N/m) | 1000 ln β at 300 K | At 600 K |
| --- | --- | --- | --- | --- | --- | --- | --- | --- |
| O | 2 | 1.865 | 40.217 | 54.102 | 85.992 | 222 | 34.87 | 9.60 |
| O | 2 | 1.877 | 39.751 | 53.596 | 85.682 | 214 | 33.72 | 9.25 |
| O | 2 | 1.976 | 42.857 | 54.670 | 86.187 | 226 | 36.16 | 9.82 |
| O | 2 | 1.905 | 38.275 | 52.495 | 85.005 | 195 | 31.21 | 8.48 |
| O | 2 | 1.970 | 42.425 | 54.420 | 86.048 | 222 | 35.59 | 9.66 |
| O | 2 | 1.967 | 42.089 | 54.205 | 85.928 | 219 | 35.11 | 9.52 |
| O | 2 | 1.957 | 42.375 | 54.520 | 86.128 | 225 | 35.82 | 9.75 |
| O | 2 | 1.798 | 42.324 | 55.980 | 87.146 | 254 | 39.14 | 10.91 |
| O | 2 | 1.851 | 39.772 | 54.049 | 86.004 | 223 | 34.75 | 9.61 |
| O | 2 | 1.881 | 39.305 | 53.110 | 85.381 | 205 | 32.61 | 8.90 |
| O | 2 | 1.970 | 42.641 | 54.637 | 86.178 | 226 | 36.09 | 9.81 |
| O | 2 | 1.995 | 43.941 | 55.265 | 86.502 | 234 | 37.52 | 10.18 |
| Na | 1 | 2.269 | 18.559 | 42.407 | 79.418 | 69 | 5.85 | 1.50 |
| K | 1 | 2.666 | 9.027 | 39.667 | 78.006 | 28 | 0.86 | 0.22 |
| K | 1 | 2.660 | 10.538 | 39.926 | 78.136 | 36 | 1.11 | 0.28 |
| Ca | 2 | 2.267 | 23.275 | 43.819 | 80.153 | 167 | 4.75 | 1.22 |
| Ca | 2 | 2.272 | 22.766 | 43.621 | 80.049 | 160 | 4.56 | 1.17 |
| Ca | 2 | 2.276 | 23.624 | 43.929 | 80.210 | 170 | 4.85 | 1.25 |
| Cu | 1 | 1.798 | 16.589 | 42.545 | 79.583 | 210 | 2.26 | 0.61 |
| Ta | 2 | 1.881 | 17.058 | 42.478 | 79.512 | 574 | 0.79 | 0.21 |
| Ta | 2 | 1.851 | 16.964 | 42.597 | 79.590 | 598 | 0.81 | 0.22 |
| Ta | 2 | 1.865 | 17.057 | 42.706 | 79.655 | 618 | 0.84 | 0.22 |
| Tl | 1 | 2.368 | 6.424 | 39.248 | 77.794 | 78 | 0.09 | 0.02 |
| Tl | 1 | 2.569 | 5.131 | 39.040 | 77.688 | 43 | 0.05 | 0.01 |

### Limits

As a test, six supercells were drawn from the harmonic phonons' own distribution of displacements, with zero-point motion. This is the rms force that the harmonic constants miss in them, as a share of the whole, at the first of 100, 300 and 600 K where it passes 40%. The test's supercell is smaller than the phonons', and has harmonic constants of its own. A large share need not shift an element's mean frequency much.

| T (K) | All atoms of F2 | O | Na | K | Ca | Cu | Ta | Tl |
| --- | --- | --- | --- | --- | --- | --- | --- | --- |
| 300 | 22% | 21% | 34% | 49% | 25% | 34% | 21% | 34% |

The motion is harmonic, so the peaks are symmetric. These values have no error bar of their own. With the force constants interpolated between the supercell's own wave vectors, F2 has imaginary modes down to 0.49i THz, which are left out of any sum that meets them. At q = (0, −2/5, 0) in the conventional cell's reciprocal axes, interpolation gives 0.49i THz, and a supercell that holds that wave vector gives 0.27 THz. So that mode is an artefact of the interpolation. False softness tends to overstate the atoms' thermal motion, and makes other values that hang on the lowest modes less sure. For K in F2 49% of the rms force isn't harmonic at 300 K, so that element's motion is rough from there. No separate long-range electric term is added to the phonons, so the splitting of longitudinal from transverse optical modes is missing at Γ and rough near it.

## Optical properties of K2NaCa6Ta6Tl2CuO24 in polymorph F2

Values are for ordering F2-1 (Cm) alone. It stands for 100% of this polymorph's weight at 300 K, which includes any orderings that have no DFT of their own.

#### Set-up

The cell has 42 atoms, and these vectors in Å, which fix the axes x, y and z and all fractional coordinates: a₁ = (-2.0102, 0.0000, 6.4085); a₂ = (6.3864, -8.1521, 0.0048); a₃ = (6.3864, 8.1521, 0.0048). The ground state is that of r²SCAN+rVV10 in VASP, at 600 eV on a 3×2×2 mesh, with 348 valence electrons.

```
       N       E                     dE             d eps       ncg     rms          rms(c)
DAV:   1    -0.770063568469E+03   -0.77006E+03   -0.15390E+01  3096   0.270E+01    0.810E+01
DAV:   2    -0.769771476549E+03    0.29209E+00   -0.81505E+00  3432   0.332E+01    0.541E+01
DAV:   3    -0.771612187723E+03   -0.18407E+01   -0.17791E+01  3200   0.226E+01    0.258E+01
DAV:   4    -0.769568052938E+03    0.20441E+01   -0.47393E+00  3152   0.203E+01    0.292E+00
DAV:   5    -0.769539035849E+03    0.29017E-01   -0.10892E+00  4024   0.557E+00    0.463E+00
DAV:   6    -0.769561417479E+03   -0.22382E-01   -0.21020E-01  4016   0.172E+00    0.342E+00
DAV:   7    -0.769560123630E+03    0.12938E-02   -0.23960E-02  3656   0.761E-01    0.186E+00
DAV:   8    -0.769557917150E+03    0.22065E-02   -0.10340E-02  4352   0.510E-01    0.225E+00
DAV:   9    -0.769556371838E+03    0.15453E-02   -0.39018E-03  3976   0.406E-01    0.202E+00
DAV:  10    -0.769556453136E+03   -0.81298E-04   -0.20355E-03  3872   0.198E-01    0.763E-01
DAV:  11    -0.769556328248E+03    0.12489E-03   -0.22286E-04  3472   0.987E-02    0.508E-01
DAV:  12    -0.769556102659E+03    0.22559E-03   -0.60296E-04  3576   0.184E-01    0.961E-02
DAV:  13    -0.769556106552E+03   -0.38934E-05   -0.15426E-04  3048   0.438E-02    0.842E-02
DAV:  14    -0.769556101355E+03    0.51970E-05   -0.12547E-05  2112   0.246E-02
   1 F= -.76955610E+03 E0= -.76955610E+03  d E =-.248608E-95
```

Its density was then held while many empty bands were found on other meshes. ε₂ is the sum of the squared dipoles of all the vertical transitions at each energy, broadened by Gaussians of 0.1 eV, since tetrahedra need too much memory in so large a cell. This treats electrons and holes as independent, so it has no excitons, no local fields and no transitions that need a phonon. These are the optical run's main settings.

```
ENCUT = 600
NBANDS = 368
ISMEAR = 0
SIGMA = 0.1
METAGGA = R2SCAN
LUSE_VDW = True
BPARAM = 11.95
CPARAM = 0.0093
ICHARG = 11
LOPTICS = True
OMEGAMAX = 120
NEDOS = 12001
CSHIFT = 1e-06
```

#### Convergence

Both meshes are moved off Γ by half a step, along each axis that has more than one point. A point that lies right on a light band's edge gives that edge too much weight, and here the edge is at Γ.

On the 4×3×3 mesh VASP's real part begins with the static tensor:

```
  frequency dependent      REAL DIELECTRIC FUNCTION (independent particle, no local field effects) density-density
     E(ev)        X           Y           Z
    0.000000    3.783312    3.773691    4.191315
```

On the 5×4×4 mesh VASP's real part begins with the static tensor:

```
  frequency dependent      REAL DIELECTRIC FUNCTION (independent particle, no local field effects) density-density
     E(ev)        X           Y           Z
    0.000000    3.782916    3.773620    4.185526
```

| Mesh | Distinct points | Bands | Complete to (eV) | Least direct gap (eV) | ε₁(0) along x | Along y | Along z | Mean |
| --- | --- | --- | --- | --- | --- | --- | --- | --- |
| 4×3×3 | 12 | 368 | 22.07 | 2.627 | 3.783 | 3.773 | 4.191 | 3.916 |
| 5×4×4 | 26 | 368 | 22.03 | 2.597 | 3.783 | 3.773 | 4.185 | 3.914 |

A run is complete up to its top band's lowest level, measured from the valence top. VASP rounds the number of bands up to suit its processors, so two meshes can have unlike numbers. The finer mesh is the one used from here on. As a check, the static limit was also summed directly from the dipoles at the mesh's points, as ε = 1 + (8π e²/V) Σ w r²/ΔE, where r² is the squared dipole as a mean over x, y and z, with e² = 14.400 eV Å, V = 667.44 Å³ and w each point's weight with its spins. That gives 3.914, against 3.914 from VASP. Up to 20 eV, where both runs are complete, this sum is 3.667 on the coarser mesh and 3.665 on the finer. The table shows how this sum and the oscillator strengths build up with the transitions' energy.

| Up to (eV) | ε₁(0) so far | Electrons' worth of strength |
| --- | --- | --- |
| 3 | 1.092 | 0.31 |
| 4 | 1.256 | 1.21 |
| 5 | 1.455 | 3.19 |
| 6 | 1.784 | 8.13 |
| 7 | 2.246 | 17.54 |
| 8 | 2.532 | 25.23 |
| 9 | 2.757 | 33.11 |
| 10 | 2.965 | 42.17 |
| 12 | 3.326 | 63.19 |
| 14 | 3.471 | 74.80 |
| 16 | 3.548 | 83.03 |
| 18 | 3.608 | 91.55 |
| 20 | 3.665 | 101.45 |
| 22 | 3.720 | 113.25 |
| 24 | 3.771 | 126.10 |
| 26 | 3.798 | 134.32 |
| 28 | 3.831 | 145.93 |
| 30 | 3.861 | 158.43 |
| all | 3.914 | 197.72 |

A complete set of bands would give about the cell's 348 electrons, so 150 are missing, all in transitions above 22.03 eV. One electron's strength at the energy ΔE adds (4π e² ħ²/mV)/ΔE² = 2.07 eV²/ΔE² to the static permittivity. So the permittivity here is too low, by at most 150 × 2.07/22.03² = 0.64, and by less as far as those transitions lie higher.

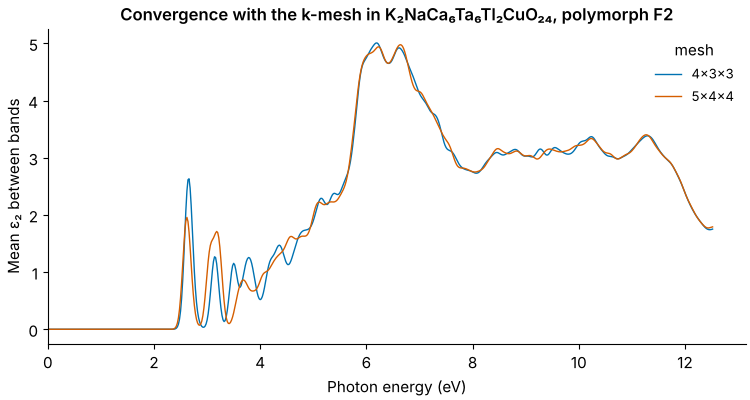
The mean ε₂ of transitions between bands on each k-mesh, as calculated, with no shift and no further smoothing.

#### The gap

The band edges were sought on the finer mesh and in a further run at the held density, at Γ and at the band edges' own points. These are VASP's levels in eV round the gap, where the edges and the least direct gap lie.

```
 k-point    21 :       0.5000    0.3750    0.3750
  band No.  band energies     occupation
    173       2.9242      2.00000
    174       3.3042      2.00000
    175       6.8883      0.00000
    176       6.9882      0.00000
 k-point     3 :       0.0000    0.0000    0.0000
  band No.  band energies     occupation
    173       2.8719      2.00000
    174       2.9269      2.00000
    175       5.4531      0.00000
    176       6.9144      0.00000
```

So r²SCAN+rVV10 has the valence top at (0.5, 0.375, 0.375) and the conduction bottom at Γ, and its gap is 5.4531 − 3.3042 = 2.149 eV. The least direct gap is 2.526 eV, at Γ.

A semilocal functional tends to make gaps too narrow, so the levels were calculated again in the hybrid HSE06. A gap needs fewer k-points than a spectrum does. It was run at 500 eV on a 3×2×2 mesh, with the band edges' own points added at no weight where the mesh lacks them. r²SCAN was run first with the same settings and no rVV10, to give the starting orbitals and a gap to compare with.

```
 k-point     7 :       0.5000    0.3333    0.3333
  band No.  band energies     occupation
    173       2.9607      2.00000
    174       3.3298      2.00000
    175       6.9547      0.00000
    176       7.0562      0.00000
 k-point     1 :       0.0000    0.0000    0.0000
  band No.  band energies     occupation
    173       2.9018      2.00000
    174       2.9620      2.00000
    175       5.5058      0.00000
    176       7.0015      0.00000
```

Its gap is 5.5058 − 3.3298 = 2.176 eV, and its least direct gap among these few points 2.544 eV. The hybrid then took these settings and cycles.

```
ENCUT = 500
NBANDS = 192
GGA = PE
LHFCALC = True
HFSCREEN = 0.20787
PRECFOCK = Fast
```

```
       N       E                     dE             d eps       ncg     rms          rms(c)
DAV:   1    -0.441627447605E+03   -0.44163E+03   -0.95749E+00  3992   0.146E+01    0.227E+02
DAV:   2    -0.441725728848E+03   -0.98281E-01   -0.11323E+00  4524   0.752E+00    0.239E+02
DAV:   3    -0.441724174667E+03    0.15542E-02   -0.23846E-01  4996   0.214E+00    0.229E+02
DAV:   4    -0.441721457909E+03    0.27168E-02   -0.45183E-02  4108   0.108E+00    0.191E+02
DAV:   5    -0.441723137619E+03   -0.16797E-02   -0.16929E-02  3648   0.467E-01    0.158E+02
DAV:   6    -0.441725118461E+03   -0.19808E-02   -0.39032E-03  2092   0.323E-01    0.123E+02
DAV:   7    -0.441726681545E+03   -0.15631E-02   -0.30538E-03  2060   0.313E-01    0.974E+01
DAV:   8    -0.441727901100E+03   -0.12196E-02   -0.26753E-03  2100   0.319E-01    0.776E+01
DAV:   9    -0.441728833009E+03   -0.93191E-03   -0.23193E-03  1972   0.295E-01    0.626E+01
DAV:  10    -0.441729475987E+03   -0.64298E-03   -0.13980E-03  1816   0.277E-01    0.491E+01
DAV:  11    -0.441729904837E+03   -0.42885E-03   -0.11457E-03  1768   0.262E-01    0.385E+01
DAV:  12    -0.441730282562E+03   -0.37772E-03   -0.16723E-03  1744   0.253E-01
   1 F= -.44173028E+03 E0= -.44173028E+03  d E =-.102823E-81
```

These are its levels at every point that was run.

```
 k-point     1 :       0.0000    0.0000    0.0000
  band No.  band energies     occupation
    173       2.0641      2.00000
    174       2.3953      2.00000
    175       5.6317      0.00000
    176       7.3794      0.00000
 k-point     2 :       0.3333    0.0000    0.0000
  band No.  band energies     occupation
    173       1.9046      2.00000
    174       2.7527      2.00000
    175       6.8205      0.00000
    176       7.3455      0.00000
 k-point     3 :       0.0000    0.5000    0.0000
  band No.  band energies     occupation
    173       2.1130      2.00000
    174       2.3994      2.00000
    175       5.6561      0.00000
    176       7.2061      0.00000
 k-point     4 :       0.3333    0.5000    0.0000
  band No.  band energies     occupation
    173       1.8979      2.00000
    174       2.7963      2.00000
    175       6.8563      0.00000
    176       7.3444      0.00000
 k-point     5 :       0.0000    0.5000    0.5000
  band No.  band energies     occupation
    173       2.1295      2.00000
    174       2.4086      2.00000
    175       5.6762      0.00000
    176       7.2708      0.00000
 k-point     6 :       0.3333    0.5000    0.5000
  band No.  band energies     occupation
    173       1.8979      2.00000
    174       2.8288      2.00000
    175       6.8785      0.00000
    176       7.3422      0.00000
 k-point     7 :       0.5000    0.3333    0.3333
  band No.  band energies     occupation
    173       1.8955      2.00000
    174       2.8714      2.00000
    175       7.2342      0.00000
    176       7.4549      0.00000
```

The valence top lies at (0.5, 0.333, 0.333) and the conduction bottom at Γ, so the gap is 5.6317 − 2.8714 = 2.760 eV. Among these points the least direct gap is 3.236 eV, at Γ. At the same settings the hybrid thus changes the gap by +0.584 eV. Those settings, with no rVV10, a lower cutoff and fewer points, take the gap from r²SCAN+rVV10's 2.149 to 2.176 eV, which no error bar here covers. Against the gap of the spectrum's own bands, HSE06's lies 2.7603 − 2.1489 = 0.6114 eV higher. Moving all their empty levels up by that puts their least direct gap at 2.526 + 0.611 = 3.14 eV.

For an error bar both were run again on a 2×2×2 mesh. First r²SCAN, then HSE06:

```
 k-point     6 :       0.5000    0.5000    0.5000
  band No.  band energies     occupation
    173       2.9419      2.00000
    174       3.3362      2.00000
    175       6.9838      0.00000
    176       7.0316      0.00000
 k-point     1 :       0.0000    0.0000    0.0000
  band No.  band energies     occupation
    173       2.8994      2.00000
    174       2.9466      2.00000
    175       5.5126      0.00000
    176       6.9998      0.00000
```

```
 k-point     6 :       0.5000    0.5000    0.5000
  band No.  band energies     occupation
    173       1.8754      2.00000
    174       2.8886      2.00000
    175       7.2618      0.00000
    176       7.4349      0.00000
 k-point     1 :       0.0000    0.0000    0.0000
  band No.  band energies     occupation
    173       2.0612      2.00000
    174       2.3928      2.00000
    175       5.6449      0.00000
    176       7.3793      0.00000
```

Here the gaps are 5.5126 − 3.3362 = 2.176 eV and 5.6449 − 2.8886 = 2.756 eV, so the hybrid's change is +0.580 eV. HSE06's gaps on the two meshes differ by |2.7603 − 2.7563| = 0.0040 eV.

Heavy atoms' orbitals make up part of the band edges, so r²SCAN was also run with spinors and spin–orbit coupling, self-consistently on a 2×2×2 mesh with the band edges' own points added. Without the coupling it gave edges that are already printed above. These are the edges with it, where each level holds one electron.

```
 k-point     6 :       0.5000    0.5000    0.5000
  band No.  band energies     occupation
    345       2.9386      1.00000
    346       2.9386      1.00000
    347       3.3397      1.00000
    348       3.3397      1.00000
    349       6.7995      0.00000
    350       6.7995      0.00000
    351       6.9203      0.00000
    352       6.9203      0.00000
 k-point     1 :       0.0000    0.0000    0.0000
  band No.  band energies     occupation
    345       2.8983      1.00000
    346       2.8983      1.00000
    347       2.9684      1.00000
    348       2.9684      1.00000
    349       5.4047      0.00000
    350       5.4047      0.00000
    351       6.8847      0.00000
    352       6.8847      0.00000
```

The gap goes from 5.5126 − 3.3362 = 2.176 eV to 5.4047 − 3.3397 = 2.065 eV, a change of -0.111 eV. Added to HSE06's gap, that gives 2.65 eV. The spectrum below leaves the coupling out.

#### Which transitions are allowed

A transition's oscillator strength along an axis is f = ΔE |r|² / (ħ²/2m), with r the dipole between its two states, read from VASP's file WAVEDER. It is added up over degenerate levels, for one spin. ħ²/2m is 3.810 eV Å². Here and below, physical constants are CODATA's. V1 is the highest filled band and C1 the lowest empty one. Here a transition counts as allowed if f reaches 0.05 along some axis, as forbidden if it stays under 0.001, and as weak in between. These are the lowest at the points of the further run, among those from at most the 11 highest filled bands to at most the 7 lowest empty ones, with r²SCAN+rVV10's own energies.

At (-0.1, 0.375, 0.125):

| ΔE (eV) | From | To | r² along x, y, z (Å²) | f along x | f along y | f along z | Kind |
| --- | --- | --- | --- | --- | --- | --- | --- |
| 2.597 | V1 (Cu d 42%, O p 27% and Tl s 17%) | C1 (Tl p 44%, O p 19% and Cu d 12%) | 0.2130, 0.0104, 1.3174 | 0.1452 | 0.0071 | 0.8981 | allowed |
| 2.663 | V2 (Cu d 66% and O p 28%) | C1 (Tl p 44%, O p 19% and Cu d 12%) | 0.0248, 0.0422, 0.1194 | 0.0173 | 0.0295 | 0.0835 | allowed |
| 2.737 | V3 (Cu d 68% and O p 27%) | C1 (Tl p 44%, O p 19% and Cu d 12%) | 0.0044, 0.0226, 0.0261 | 0.0032 | 0.0163 | 0.0187 | weak |
| 3.073 | V4 (Cu d 41%, O p 30% and Tl s 18%) | C1 (Tl p 44%, O p 19% and Cu d 12%) | 0.0508, 0.0005, 0.9428 | 0.0410 | 0.0004 | 0.7604 | allowed |
| 3.552 | V5 (Cu d 66% and O p 29%) | C1 (Tl p 44%, O p 19% and Cu d 12%) | 0.0062, 0.0012, 0.0142 | 0.0058 | 0.0011 | 0.0133 | weak |
| 3.582 | V6 (O p 88%) | C1 (Tl p 44%, O p 19% and Cu d 12%) | 0.0012, 0.0165, 0.0004 | 0.0011 | 0.0155 | 0.0004 | weak |
| 3.636 | V7 (O p 90%) | C1 (Tl p 44%, O p 19% and Cu d 12%) | 0.0138, 0.0078, 0.0004 | 0.0132 | 0.0075 | 0.0004 | weak |
| 3.663 | V8 (O p 81% and Cu d 12%) | C1 (Tl p 44%, O p 19% and Cu d 12%) | 0.0361, 0.0057, 0.0015 | 0.0347 | 0.0055 | 0.0014 | weak |
| 3.696 | V9 (O p 88%) | C1 (Tl p 44%, O p 19% and Cu d 12%) | 0.0392, 0.0102, 0.0031 | 0.0380 | 0.0099 | 0.0030 | weak |
| 3.710 | V10 (O p 78% and Cu d 16%) | C1 (Tl p 44%, O p 19% and Cu d 12%) | 0.0326, 0.0260, 0.0100 | 0.0317 | 0.0254 | 0.0098 | weak |
| 3.739 | V11 (O p 91%) | C1 (Tl p 44%, O p 19% and Cu d 12%) | 0.0098, 0.0202, 0.0006 | 0.0097 | 0.0198 | 0.0006 | weak |
| 3.821 | V1 (Cu d 42%, O p 27% and Tl s 17%) | C2 (Ta d 27%, O p 16%, Cu d 16% and Tl p 11%) | 0.0978, 0.0225, 0.0096 | 0.0981 | 0.0225 | 0.0096 | allowed |

At (0.5, 0.333, 0.333):

| ΔE (eV) | From | To | r² along x, y, z (Å²) | f along x | f along y | f along z | Kind |
| --- | --- | --- | --- | --- | --- | --- | --- |
| 3.583 | V1 (Cu d 45%, O p 24% and Tl s 17%) | C1 (Ta d 31%, Tl p 22% and O p 13%) | 0.2378, 0.0000, 0.2784 | 0.2236 | 0.0000 | 0.2618 | allowed |
| 3.696 | V1 (Cu d 45%, O p 24% and Tl s 17%) | C2 (Ta d 53% and Tl p 11%) | 0.0937, 0.0000, 0.0556 | 0.0909 | 0.0000 | 0.0539 | allowed |
| 3.956 | V2 (Cu d 68% and O p 28%) | C1 (Ta d 31%, Tl p 22% and O p 13%) | 0.0000, 0.0330, 0.0000 | 0.0000 | 0.0343 | 0.0000 | weak |
| 4.034 | V1 (Cu d 45%, O p 24% and Tl s 17%) | C3 (Ta d 62%) | 0.1696, 0.0000, 0.2662 | 0.1796 | 0.0000 | 0.2818 | allowed |
| 4.050 | V3 (Cu d 68% and O p 27%) | C1 (Ta d 31%, Tl p 22% and O p 13%) | 0.0000, 0.0221, 0.0000 | 0.0000 | 0.0235 | 0.0000 | weak |
| 4.069 | V2 (Cu d 68% and O p 28%) | C2 (Ta d 53% and Tl p 11%) | 0.0000, 0.0051, 0.0000 | 0.0000 | 0.0055 | 0.0000 | weak |
| 4.163 | V3 (Cu d 68% and O p 27%) | C2 (Ta d 53% and Tl p 11%) | 0.0000, 0.0207, 0.0000 | 0.0000 | 0.0227 | 0.0000 | weak |
| 4.178 | V1 (Cu d 45%, O p 24% and Tl s 17%) | C4 (Ta d 62%, O p 13% and Tl p 13%) | 0.0000, 0.0531, 0.0000 | 0.0000 | 0.0583 | 0.0000 | allowed |
| 4.293 | V1 (Cu d 45%, O p 24% and Tl s 17%) | C5 (Ta d 54%, Tl p 17% and O p 12%) | 0.0751, 0.0000, 0.1177 | 0.0846 | 0.0000 | 0.1326 | allowed |
| 4.329 | V1 (Cu d 45%, O p 24% and Tl s 17%) | C6 (Ta d 69% and O p 14%) | 0.0000, 0.0421, 0.0000 | 0.0000 | 0.0478 | 0.0000 | weak |
| 4.407 | V2 (Cu d 68% and O p 28%) | C3 (Ta d 62%) | 0.0000, 0.1671, 0.0000 | 0.0000 | 0.1933 | 0.0000 | allowed |
| 4.500 | V3 (Cu d 68% and O p 27%) | C3 (Ta d 62%) | 0.0000, 0.0466, 0.0000 | 0.0000 | 0.0550 | 0.0000 | allowed |

At Γ:

| ΔE (eV) | From | To | r² along x, y, z (Å²) | f along x | f along y | f along z | Kind |
| --- | --- | --- | --- | --- | --- | --- | --- |
| 2.526 | V1 (Cu d 69% and O p 28%) | C1 (Tl p 43%, O p 19%, Cu d 14% and Ta d 10%) | 0.0000, 0.0742, 0.0000 | 0.0000 | 0.0492 | 0.0000 | weak |
| 2.581 | V2 (Cu d 41%, O p 26% and Tl s 19%) | C1 (Tl p 43%, O p 19%, Cu d 14% and Ta d 10%) | 0.2799, 0.0000, 0.9528 | 0.1896 | 0.0000 | 0.6455 | allowed |
| 2.606 | V3 (Cu d 68% and O p 27%) | C1 (Tl p 43%, O p 19%, Cu d 14% and Ta d 10%) | 0.0000, 0.0283, 0.0000 | 0.0000 | 0.0193 | 0.0000 | weak |
| 2.866 | V4 (Cu d 43%, O p 24% and Tl s 20%) | C1 (Tl p 43%, O p 19%, Cu d 14% and Ta d 10%) | 0.0289, 0.0000, 1.6122 | 0.0218 | 0.0000 | 1.2128 | allowed |
| 3.375 | V5 (O p 94%) | C1 (Tl p 43%, O p 19%, Cu d 14% and Ta d 10%) | 0.0258, 0.0000, 0.0001 | 0.0228 | 0.0000 | 0.0001 | weak |
| 3.443 | V6 (Cu d 78% and O p 20%) | C1 (Tl p 43%, O p 19%, Cu d 14% and Ta d 10%) | 0.0213, 0.0000, 0.0108 | 0.0192 | 0.0000 | 0.0097 | weak |
| 3.471 | V7 (O p 92%) | C1 (Tl p 43%, O p 19%, Cu d 14% and Ta d 10%) | 0.0000, 0.0190, 0.0000 | 0.0000 | 0.0173 | 0.0000 | weak |
| 3.506 | V8 (O p 81% and Cu d 14%) | C1 (Tl p 43%, O p 19%, Cu d 14% and Ta d 10%) | 0.0427, 0.0000, 0.0075 | 0.0393 | 0.0000 | 0.0069 | weak |
| 3.571 | V9 (O p 93%) | C1 (Tl p 43%, O p 19%, Cu d 14% and Ta d 10%) | 0.0000, 0.0026, 0.0000 | 0.0000 | 0.0025 | 0.0000 | weak |
| 3.588 | V10 (O p 88%) | C1 (Tl p 43%, O p 19%, Cu d 14% and Ta d 10%) | 0.0212, 0.0000, 0.0051 | 0.0200 | 0.0000 | 0.0048 | weak |
| 3.609 | V11 (O p 91%) | C1 (Tl p 43%, O p 19%, Cu d 14% and Ta d 10%) | 0.0000, 0.0000, 0.0005 | 0.0000 | 0.0000 | 0.0005 | forbidden |
| 3.987 | V1 (Cu d 69% and O p 28%) | C2 (Ta d 31%, O p 16% and Cu d 16%) | 0.0000, 0.0485, 0.0000 | 0.0000 | 0.0508 | 0.0000 | allowed |

The lowest transition, at Γ, goes from Cu d 69% and O p 28% to Tl p 43%, O p 19%, Cu d 14% and Ta d 10%. It is weak, with f = 0.049 along y. The lowest allowed one at the points listed lies 0.055 eV higher, at Γ.

#### The spectrum

These are rows of VASP's imaginary part, every 0.1 eV and then every 0.5, on the 5×4×4 mesh, from just under the gap, before any shift.

```
  frequency dependent IMAGINARY DIELECTRIC FUNCTION (independent particle, no local field effects) density-density
     E(ev)      X         Y         Z
    2.300000    0.000055    0.000004    0.000328
    2.400000    0.009292    0.000699    0.054812
    2.500000    0.226020    0.022523    1.310135
    2.600000    0.833526    0.139724    4.696283
    2.700000    0.522872    0.199754    2.817668
    2.800000    0.073560    0.077903    0.385945
    2.900000    0.019790    0.007643    0.372808
    3.000000    0.134536    0.002794    2.764167
    3.100000    0.292177    0.005083    4.434164
    3.200000    0.444247    0.007266    4.649773
    3.300000    0.192104    0.009956    1.947831
    3.400000    0.033617    0.085433    0.181417
    3.500000    0.257251    0.225311    0.383148
    3.600000    0.918379    0.274508    0.946551
    3.700000    1.402795    0.304324    0.870364
    3.800000    1.201084    0.398705    0.490913
    3.900000    1.126483    0.430876    0.486342
    4.000000    1.127231    0.455977    1.000372
    4.100000    1.480702    0.644692    0.878993
    4.200000    1.805650    0.945150    0.545367
    4.300000    1.901035    1.232008    0.603298
    4.400000    1.799359    1.529819    0.710641
    4.500000    1.988445    1.516466    1.036385
    4.600000    2.060847    1.485886    1.286143
    4.700000    1.553714    1.683261    1.515311
    4.800000    1.202992    1.917287    1.783274
    4.900000    0.928763    2.485762    1.605981
    5.000000    1.035608    3.461173    1.471912
    5.100000    1.319230    3.799734    1.537310
    5.200000    1.386150    3.562248    1.572867
    5.300000    1.454788    3.609028    1.608696
    5.400000    1.582931    3.396456    1.698029
    5.500000    1.856744    3.402610    1.729987
    5.600000    2.274236    3.459351    1.889622
    5.700000    2.968103    3.724183    2.397873
    5.800000    3.750321    4.356746    3.397900
    5.900000    4.317276    4.948951    4.321539
    6.000000    4.446648    5.306660    4.610575
    6.100000    4.415513    5.637368    4.499530
    6.200000    4.546201    5.954153    4.282946
    6.300000    4.697338    5.402209    4.406380
    6.400000    4.667724    4.600074    4.682774
    6.500000    4.996317    4.293612    4.981803
    6.600000    5.192482    4.392676    5.258899
    6.700000    4.907344    4.233885    5.563753
    6.800000    4.421103    3.654969    5.561395
    6.900000    4.078874    3.300599    5.330394
    7.000000    3.850456    3.352818    5.295093
    7.100000    3.678047    3.347289    5.034349
    7.200000    3.653016    3.322219    4.599312
    7.300000    3.500611    3.236995    4.293703
    7.400000    3.214691    3.213973    3.958946
    7.500000    2.999123    3.155436    3.755753
    7.600000    2.810527    2.949674    3.611852
    7.700000    2.569523    2.965589    3.108794
    7.800000    2.373216    3.103458    2.984403
    7.900000    2.319403    3.026408    3.064475
    8.000000    2.394496    2.940008    2.934811
    8.100000    2.574622    2.814059    2.884003
    8.200000    2.866448    2.730082    2.852960
    8.300000    3.277383    2.769207    2.816338
    8.400000    3.492987    2.813809    2.994554
    8.500000    3.571030    2.888931    3.016081
    8.600000    3.552558    3.026723    2.714078
    8.700000    3.552535    2.998092    2.669485
    8.800000    3.611892    2.928194    2.775213
    8.900000    3.600189    2.792586    2.859106
    9.000000    3.597855    2.654318    2.851582
    9.100000    3.709265    2.577421    2.835704
    9.200000    3.714554    2.547069    2.670117
    9.300000    3.857679    2.611307    2.613700
    9.400000    4.032799    2.692115    2.695827
    9.500000    3.952332    2.697489    2.780466
    9.600000    3.861286    2.632165    2.845565
    9.700000    3.877104    2.571671    2.871509
    9.800000    3.877260    2.652743    2.859493
    9.900000    3.777051    2.785234    3.001346
   10.000000    3.587539    2.839096    3.202308
   10.100000    3.398494    2.975476    3.353003
   10.200000    3.285861    3.311119    3.393663
   10.300000    3.212653    3.320049    3.388543
   10.400000    3.073265    3.047902    3.419492
   10.500000    2.879391    2.902046    3.479758
   10.600000    2.879814    2.886934    3.404278
   10.700000    2.811038    2.938151    3.214899
   10.800000    2.781911    2.989083    3.255767
   10.900000    2.783008    3.086995    3.304055
   11.000000    2.788306    3.164605    3.408971
   11.100000    2.801554    3.292213    3.648231
   11.200000    2.804887    3.395961    3.894531
   11.300000    2.745343    3.415919    4.034606
   11.400000    2.671051    3.333492    3.839621
   11.500000    2.671391    3.218524    3.526633
   11.600000    2.640822    3.160507    3.262156
   11.700000    2.669620    3.139351    3.017287
   11.800000    2.670998    3.010714    2.728323
   11.900000    2.586996    2.813074    2.464770
   12.000000    2.403945    2.537406    2.207625
   12.100000    2.191355    2.314922    2.022762
   12.200000    2.007201    2.158363    1.850966
   12.300000    1.865955    2.022442    1.721072
   12.400000    1.771868    1.924381    1.643272
   12.500000    1.705589    1.847493    1.798011
   13.000000    1.420542    1.449346    1.259397
   13.500000    1.148974    1.172548    1.104303
   14.000000    1.123782    0.974458    1.024121
   14.500000    0.982721    1.011209    1.060970
   15.000000    0.830165    0.871802    0.861611
   15.500000    0.779446    0.824071    0.852786
   16.000000    0.760802    0.810724    0.844493
   16.500000    0.679462    0.714950    0.839134
   17.000000    0.713788    0.778002    0.889849
   17.500000    0.791304    0.866343    0.943112
   18.000000    0.771581    0.820274    0.905403
   18.500000    0.828329    0.792014    0.822954
   19.000000    0.808976    0.816201    0.820098
   19.500000    0.829884    0.931337    0.832215
   20.000000    0.884150    0.908596    0.771579
   20.500000    0.874241    0.870123    0.801207
   21.000000    0.866843    0.808674    0.820139
   21.500000    0.962695    0.903873    0.912842
   22.000000    1.168501    1.166262    1.111932
```

Every transition under 30 eV was moved up by the 0.611 eV that brings the gap to HSE06's, with its dipole kept, and ε₁ was found again. That takes the mean static permittivity from 3.91 to 3.69, with principal values from 3.56 to 3.93.

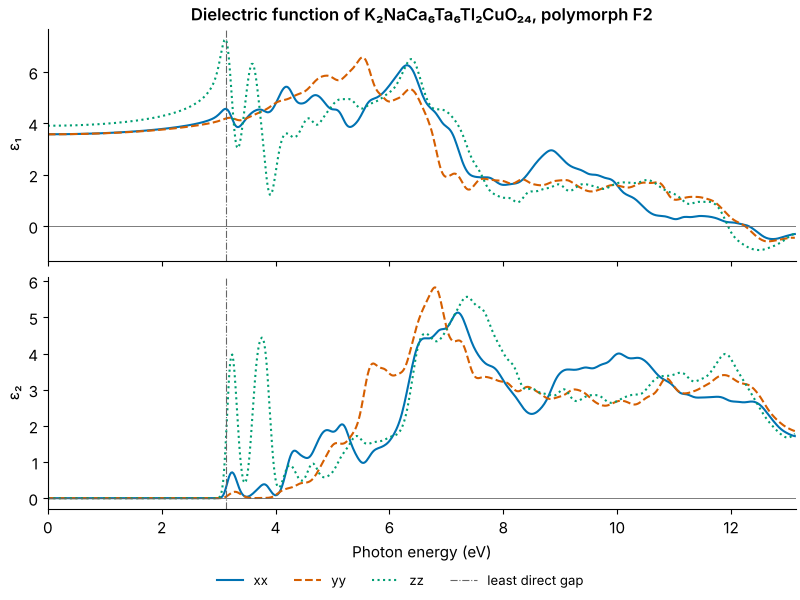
The real (top) and imaginary (bottom) diagonal parts of the dielectric tensor from independent transitions in r²SCAN+rVV10, moved up by 0.61 eV to HSE06's gap, smoothed by 0.05 eV.

The table gives the tensor that results, in the axes above, each value as a mean over 0.02 eV. The complex index is n + ik = √ε, the absorption coefficient is α = 4πk/λ, and the reflectance face on is |(√ε − 1)/(√ε + 1)|². In the table n, k and α are those of the mean of the tensor's diagonal, and R is the mean over its three principal polarisations.

| Energy (eV) | ε₁ xx | ε₁ yy | ε₁ zz | ε₁ xz | ε₂ xx | ε₂ yy | ε₂ zz | ε₂ xz | n | k | α (1/µm) | R (%) |
| --- | --- | --- | --- | --- | --- | --- | --- | --- | --- | --- | --- | --- |
| 0.0 | 3.58 | 3.58 | 3.91 | -0.08 | 0.00 | 0.00 | 0.00 | 0.00 | 1.920 | 0.000 | 0.00 | 9.9 |
| 0.5 | 3.59 | 3.59 | 3.93 | -0.08 | 0.00 | 0.00 | 0.00 | 0.00 | 1.924 | 0.000 | 0.00 | 10.0 |
| 1.0 | 3.62 | 3.62 | 3.99 | -0.08 | 0.00 | 0.00 | 0.00 | 0.00 | 1.934 | 0.000 | 0.00 | 10.1 |
| 1.5 | 3.68 | 3.67 | 4.09 | -0.09 | 0.00 | 0.00 | 0.00 | 0.00 | 1.954 | 0.000 | 0.00 | 10.4 |
| 2.0 | 3.78 | 3.76 | 4.28 | -0.11 | 0.00 | 0.00 | 0.00 | 0.00 | 1.985 | 0.000 | 0.00 | 10.9 |
| 2.2 | 3.83 | 3.80 | 4.40 | -0.13 | 0.00 | 0.00 | 0.00 | 0.00 | 2.003 | 0.000 | 0.00 | 11.1 |
| 2.3 | 3.87 | 3.83 | 4.47 | -0.14 | 0.00 | 0.00 | 0.00 | 0.00 | 2.013 | 0.000 | 0.00 | 11.3 |
| 2.4 | 3.90 | 3.85 | 4.55 | -0.15 | 0.00 | 0.00 | 0.00 | 0.00 | 2.025 | 0.000 | 0.00 | 11.5 |
| 2.5 | 3.94 | 3.88 | 4.65 | -0.16 | 0.00 | 0.00 | 0.00 | 0.00 | 2.039 | 0.000 | 0.00 | 11.7 |
| 2.6 | 3.98 | 3.91 | 4.78 | -0.18 | 0.00 | 0.00 | 0.00 | 0.00 | 2.055 | 0.000 | 0.00 | 11.9 |
| 2.7 | 4.03 | 3.95 | 4.93 | -0.21 | 0.00 | 0.00 | 0.00 | 0.00 | 2.075 | 0.000 | 0.00 | 12.2 |
| 2.8 | 4.10 | 3.99 | 5.15 | -0.25 | 0.00 | 0.00 | 0.00 | 0.00 | 2.100 | 0.000 | 0.00 | 12.5 |
| 2.9 | 4.18 | 4.03 | 5.48 | -0.32 | 0.00 | 0.00 | 0.00 | 0.00 | 2.137 | 0.000 | 0.00 | 13.0 |
| 3.0 | 4.33 | 4.09 | 6.14 | -0.48 | 0.00 | 0.00 | 0.00 | 0.00 | 2.203 | 0.000 | 0.00 | 13.9 |
| 3.1 | 4.61 | 4.17 | 7.55 | -0.84 | 0.00 | 0.00 | 0.00 | 0.00 | 2.333 | 0.000 | 0.00 | 15.5 |
| 3.2 | 4.45 | 4.24 | 6.40 | -0.48 | 0.79 | 0.12 | 4.46 | -1.25 | 2.277 | 0.394 | 12.77 | 16.7 |
| 3.3 | 3.79 | 4.15 | 2.66 | 0.64 | 0.58 | 0.20 | 3.15 | -0.89 | 1.911 | 0.343 | 11.46 | 13.6 |
| 3.4 | 3.93 | 4.11 | 3.48 | 0.52 | 0.10 | 0.09 | 0.51 | -0.14 | 1.960 | 0.059 | 2.04 | 10.6 |
| 3.5 | 4.24 | 4.21 | 5.45 | 0.22 | 0.02 | 0.01 | 0.31 | -0.01 | 2.152 | 0.026 | 0.93 | 13.3 |
| 3.6 | 4.46 | 4.31 | 6.76 | 0.05 | 0.12 | 0.00 | 2.45 | -0.01 | 2.283 | 0.188 | 6.85 | 15.5 |
| 3.7 | 4.56 | 4.41 | 4.96 | -0.09 | 0.27 | 0.00 | 4.35 | -0.11 | 2.183 | 0.354 | 13.26 | 16.1 |
| 3.8 | 4.49 | 4.51 | 2.84 | -0.01 | 0.44 | 0.01 | 4.66 | -0.35 | 2.031 | 0.419 | 16.14 | 16.2 |
| 3.9 | 4.39 | 4.64 | 0.74 | 0.23 | 0.23 | 0.01 | 2.33 | -0.21 | 1.820 | 0.235 | 9.28 | 13.9 |
| 4.0 | 4.74 | 4.81 | 2.09 | 0.08 | 0.04 | 0.08 | 0.25 | -0.03 | 1.971 | 0.031 | 1.25 | 10.4 |
| 4.1 | 5.25 | 4.89 | 3.41 | -0.16 | 0.21 | 0.21 | 0.32 | -0.18 | 2.126 | 0.058 | 2.41 | 12.9 |
| 4.2 | 5.51 | 4.93 | 3.68 | 0.03 | 0.84 | 0.27 | 0.91 | -0.58 | 2.175 | 0.155 | 6.58 | 13.9 |
| 4.3 | 5.12 | 5.04 | 3.42 | 0.48 | 1.38 | 0.30 | 0.90 | -0.46 | 2.136 | 0.201 | 8.77 | 13.6 |
| 4.4 | 4.75 | 5.15 | 3.54 | 0.55 | 1.23 | 0.39 | 0.52 | -0.13 | 2.124 | 0.168 | 7.51 | 13.1 |
| 4.5 | 4.77 | 5.21 | 4.05 | 0.50 | 1.14 | 0.43 | 0.45 | 0.05 | 2.168 | 0.155 | 7.09 | 13.8 |
| 4.6 | 4.98 | 5.41 | 4.28 | 0.35 | 1.09 | 0.44 | 0.93 | 0.28 | 2.218 | 0.185 | 8.62 | 14.6 |
| 4.7 | 5.14 | 5.67 | 3.88 | 0.03 | 1.43 | 0.61 | 0.94 | 0.16 | 2.224 | 0.224 | 10.65 | 14.8 |
| 4.8 | 5.00 | 5.83 | 4.08 | 0.13 | 1.77 | 0.91 | 0.56 | -0.06 | 2.242 | 0.241 | 11.73 | 15.1 |
| 4.9 | 4.69 | 5.87 | 4.43 | 0.29 | 1.91 | 1.20 | 0.59 | -0.06 | 2.252 | 0.274 | 13.62 | 15.5 |
| 5.0 | 4.52 | 5.79 | 4.71 | 0.47 | 1.81 | 1.50 | 0.69 | 0.08 | 2.257 | 0.295 | 14.97 | 15.6 |
| 5.1 | 4.57 | 5.64 | 4.95 | 0.44 | 1.94 | 1.53 | 1.00 | 0.46 | 2.272 | 0.328 | 16.93 | 16.0 |
| 5.2 | 4.10 | 5.78 | 4.93 | 0.00 | 2.11 | 1.49 | 1.27 | 0.67 | 2.250 | 0.360 | 19.00 | 16.1 |
| 5.3 | 3.80 | 6.02 | 4.98 | -0.36 | 1.61 | 1.66 | 1.48 | 0.35 | 2.249 | 0.352 | 18.88 | 15.8 |
| 5.4 | 3.97 | 6.23 | 4.78 | -0.29 | 1.24 | 1.88 | 1.77 | 0.02 | 2.263 | 0.360 | 19.68 | 15.8 |
| 5.5 | 4.28 | 6.62 | 4.53 | -0.09 | 0.96 | 2.38 | 1.63 | -0.07 | 2.296 | 0.361 | 20.10 | 16.2 |
| 5.6 | 4.77 | 6.48 | 4.67 | 0.02 | 1.01 | 3.36 | 1.47 | -0.01 | 2.341 | 0.416 | 23.59 | 17.3 |
| 5.7 | 4.96 | 5.64 | 4.80 | 0.05 | 1.30 | 3.81 | 1.54 | 0.03 | 2.316 | 0.478 | 27.64 | 17.6 |
| 5.8 | 5.02 | 5.19 | 4.88 | 0.07 | 1.38 | 3.60 | 1.57 | 0.07 | 2.293 | 0.476 | 27.99 | 17.4 |
| 5.9 | 5.21 | 5.00 | 5.05 | 0.10 | 1.44 | 3.61 | 1.59 | 0.12 | 2.305 | 0.481 | 28.74 | 17.6 |
| 6.0 | 5.48 | 4.81 | 5.21 | 0.10 | 1.56 | 3.42 | 1.69 | 0.25 | 2.322 | 0.480 | 29.16 | 17.9 |
| 6.1 | 5.77 | 4.95 | 5.40 | -0.07 | 1.82 | 3.39 | 1.73 | 0.38 | 2.369 | 0.488 | 30.17 | 18.5 |
| 6.2 | 6.09 | 5.00 | 5.81 | -0.25 | 2.20 | 3.45 | 1.85 | 0.32 | 2.429 | 0.514 | 32.32 | 19.5 |
| 6.3 | 6.32 | 5.30 | 6.33 | -0.35 | 2.88 | 3.68 | 2.31 | 0.26 | 2.515 | 0.588 | 37.53 | 21.0 |
| 6.4 | 6.14 | 5.36 | 6.61 | -0.55 | 3.67 | 4.29 | 3.27 | 0.12 | 2.563 | 0.730 | 47.36 | 22.7 |
| 6.5 | 5.60 | 5.02 | 6.07 | -0.55 | 4.29 | 4.89 | 4.27 | -0.24 | 2.521 | 0.889 | 58.60 | 23.6 |
| 6.6 | 4.96 | 4.54 | 5.28 | -0.32 | 4.44 | 5.27 | 4.59 | -0.45 | 2.427 | 0.982 | 65.66 | 23.6 |
| 6.7 | 4.63 | 4.03 | 4.70 | 0.01 | 4.40 | 5.59 | 4.51 | -0.48 | 2.348 | 1.029 | 69.88 | 23.5 |
| 6.8 | 4.47 | 3.21 | 4.53 | 0.15 | 4.51 | 5.93 | 4.30 | -0.28 | 2.286 | 1.075 | 74.11 | 23.8 |
| 6.9 | 4.10 | 2.13 | 4.56 | 0.23 | 4.70 | 5.50 | 4.39 | -0.24 | 2.196 | 1.108 | 77.47 | 23.9 |
| 7.0 | 3.87 | 1.87 | 4.48 | 0.40 | 4.66 | 4.67 | 4.65 | -0.02 | 2.143 | 1.087 | 77.15 | 23.1 |
| 7.1 | 3.68 | 2.04 | 4.27 | 0.31 | 4.96 | 4.30 | 4.95 | 0.31 | 2.136 | 1.109 | 79.80 | 23.0 |
| 7.2 | 3.06 | 2.04 | 3.97 | -0.01 | 5.19 | 4.38 | 5.23 | 0.49 | 2.099 | 1.176 | 85.79 | 23.7 |
| 7.3 | 2.37 | 1.59 | 3.52 | -0.36 | 4.96 | 4.29 | 5.54 | 0.36 | 2.003 | 1.232 | 91.12 | 24.1 |
| 7.4 | 2.00 | 1.36 | 2.85 | -0.45 | 4.49 | 3.73 | 5.58 | 0.14 | 1.886 | 1.219 | 91.46 | 23.2 |
| 7.5 | 1.92 | 1.63 | 2.40 | -0.52 | 4.10 | 3.30 | 5.34 | -0.04 | 1.827 | 1.163 | 88.42 | 21.7 |
| 7.6 | 1.90 | 1.86 | 2.10 | -0.49 | 3.86 | 3.34 | 5.28 | -0.29 | 1.810 | 1.149 | 88.54 | 21.3 |
| 7.7 | 1.91 | 1.83 | 1.57 | -0.33 | 3.69 | 3.36 | 5.08 | -0.45 | 1.759 | 1.150 | 89.76 | 21.0 |
| 7.8 | 1.87 | 1.80 | 1.28 | -0.16 | 3.65 | 3.32 | 4.64 | -0.52 | 1.711 | 1.130 | 89.35 | 20.5 |
| 7.9 | 1.68 | 1.77 | 1.18 | 0.03 | 3.52 | 3.24 | 4.31 | -0.52 | 1.665 | 1.109 | 88.77 | 20.0 |
| 8.0 | 1.59 | 1.77 | 1.09 | 0.16 | 3.25 | 3.22 | 4.01 | -0.43 | 1.625 | 1.075 | 87.19 | 19.2 |
| 8.1 | 1.63 | 1.66 | 1.13 | 0.19 | 3.03 | 3.17 | 3.78 | -0.36 | 1.599 | 1.041 | 85.43 | 18.4 |
| 8.2 | 1.65 | 1.66 | 0.95 | 0.30 | 2.84 | 2.97 | 3.66 | -0.37 | 1.563 | 1.011 | 84.01 | 17.8 |
| 8.3 | 1.73 | 1.83 | 0.93 | 0.39 | 2.60 | 2.95 | 3.15 | -0.20 | 1.543 | 0.940 | 79.04 | 16.5 |
| 8.4 | 1.94 | 1.79 | 1.29 | 0.33 | 2.39 | 3.10 | 2.97 | -0.10 | 1.574 | 0.896 | 76.32 | 15.5 |
| 8.5 | 2.25 | 1.64 | 1.37 | 0.31 | 2.31 | 3.04 | 3.06 | -0.10 | 1.590 | 0.881 | 75.93 | 15.4 |
| 8.6 | 2.53 | 1.60 | 1.35 | 0.37 | 2.38 | 2.95 | 2.95 | -0.06 | 1.603 | 0.861 | 75.03 | 15.3 |
| 8.7 | 2.76 | 1.58 | 1.46 | 0.40 | 2.55 | 2.83 | 2.89 | 0.03 | 1.628 | 0.847 | 74.66 | 15.2 |
| 8.8 | 2.96 | 1.67 | 1.48 | 0.38 | 2.82 | 2.73 | 2.87 | 0.13 | 1.659 | 0.846 | 75.47 | 15.3 |
| 8.9 | 2.94 | 1.77 | 1.58 | 0.32 | 3.24 | 2.76 | 2.81 | 0.22 | 1.689 | 0.870 | 78.49 | 15.7 |
| 9.0 | 2.70 | 1.78 | 1.67 | 0.22 | 3.48 | 2.81 | 2.97 | 0.23 | 1.696 | 0.910 | 83.00 | 16.3 |
| 9.1 | 2.47 | 1.81 | 1.40 | 0.25 | 3.57 | 2.87 | 3.03 | 0.20 | 1.669 | 0.946 | 87.21 | 16.9 |
| 9.2 | 2.31 | 1.73 | 1.36 | 0.24 | 3.55 | 3.01 | 2.74 | 0.29 | 1.641 | 0.944 | 88.06 | 16.6 |
| 9.3 | 2.23 | 1.56 | 1.56 | 0.17 | 3.55 | 3.00 | 2.67 | 0.35 | 1.634 | 0.940 | 88.61 | 16.4 |
| 9.4 | 2.16 | 1.44 | 1.66 | 0.09 | 3.61 | 2.95 | 2.77 | 0.35 | 1.631 | 0.953 | 90.78 | 16.6 |
| 9.5 | 2.01 | 1.35 | 1.61 | 0.06 | 3.61 | 2.81 | 2.85 | 0.33 | 1.606 | 0.962 | 92.63 | 16.7 |
| 9.6 | 2.01 | 1.36 | 1.56 | 0.07 | 3.58 | 2.67 | 2.85 | 0.37 | 1.595 | 0.951 | 92.49 | 16.4 |
| 9.7 | 1.96 | 1.43 | 1.47 | 0.01 | 3.69 | 2.58 | 2.84 | 0.43 | 1.591 | 0.954 | 93.83 | 16.4 |
| 9.8 | 1.86 | 1.53 | 1.44 | -0.09 | 3.72 | 2.54 | 2.69 | 0.45 | 1.582 | 0.944 | 93.72 | 16.1 |
| 9.9 | 1.84 | 1.61 | 1.58 | -0.19 | 3.84 | 2.61 | 2.62 | 0.43 | 1.602 | 0.944 | 94.68 | 16.2 |
| 10.0 | 1.60 | 1.59 | 1.69 | -0.24 | 4.02 | 2.69 | 2.68 | 0.38 | 1.605 | 0.975 | 98.86 | 16.9 |
| 10.1 | 1.30 | 1.53 | 1.71 | -0.28 | 3.96 | 2.70 | 2.77 | 0.36 | 1.582 | 0.994 | 101.77 | 17.3 |
| 10.2 | 1.19 | 1.49 | 1.70 | -0.33 | 3.86 | 2.64 | 2.83 | 0.33 | 1.565 | 0.995 | 102.83 | 17.3 |
| 10.3 | 1.09 | 1.57 | 1.67 | -0.38 | 3.87 | 2.57 | 2.87 | 0.31 | 1.560 | 0.995 | 103.88 | 17.3 |
| 10.4 | 0.88 | 1.68 | 1.71 | -0.47 | 3.89 | 2.64 | 2.86 | 0.28 | 1.559 | 1.003 | 105.72 | 17.7 |
| 10.5 | 0.66 | 1.70 | 1.81 | -0.54 | 3.79 | 2.77 | 2.98 | 0.16 | 1.559 | 1.020 | 108.55 | 18.4 |
| 10.6 | 0.48 | 1.67 | 1.77 | -0.53 | 3.62 | 2.84 | 3.19 | 0.06 | 1.546 | 1.040 | 111.77 | 18.9 |
| 10.7 | 0.41 | 1.73 | 1.62 | -0.50 | 3.42 | 2.95 | 3.34 | -0.03 | 1.537 | 1.053 | 114.21 | 19.3 |
| 10.8 | 0.40 | 1.62 | 1.45 | -0.42 | 3.29 | 3.28 | 3.38 | -0.02 | 1.528 | 1.085 | 118.81 | 19.9 |
| 10.9 | 0.35 | 1.19 | 1.34 | -0.49 | 3.22 | 3.33 | 3.38 | 0.02 | 1.484 | 1.114 | 123.10 | 20.5 |
| 11.0 | 0.26 | 1.01 | 1.27 | -0.58 | 3.09 | 3.07 | 3.41 | -0.07 | 1.440 | 1.109 | 123.60 | 20.5 |
| 11.1 | 0.30 | 1.05 | 1.12 | -0.59 | 2.89 | 2.91 | 3.49 | -0.21 | 1.419 | 1.091 | 122.75 | 20.1 |
| 11.2 | 0.38 | 1.12 | 0.89 | -0.52 | 2.89 | 2.89 | 3.43 | -0.32 | 1.409 | 1.090 | 123.68 | 20.0 |
| 11.3 | 0.34 | 1.15 | 0.85 | -0.45 | 2.82 | 2.93 | 3.23 | -0.35 | 1.392 | 1.075 | 123.17 | 19.7 |
| 11.4 | 0.40 | 1.14 | 0.96 | -0.45 | 2.77 | 2.98 | 3.24 | -0.40 | 1.404 | 1.068 | 123.37 | 19.4 |
| 11.5 | 0.40 | 1.11 | 0.94 | -0.38 | 2.79 | 3.08 | 3.31 | -0.49 | 1.410 | 1.083 | 126.25 | 19.7 |
| 11.6 | 0.38 | 1.05 | 0.96 | -0.29 | 2.79 | 3.15 | 3.39 | -0.49 | 1.416 | 1.099 | 129.19 | 19.9 |
| 11.7 | 0.34 | 0.97 | 0.91 | -0.29 | 2.80 | 3.28 | 3.61 | -0.51 | 1.424 | 1.135 | 134.54 | 20.8 |
| 11.8 | 0.26 | 0.78 | 0.68 | -0.28 | 2.81 | 3.39 | 3.87 | -0.61 | 1.411 | 1.190 | 142.30 | 22.2 |
| 11.9 | 0.16 | 0.55 | 0.24 | -0.13 | 2.75 | 3.41 | 4.03 | -0.75 | 1.365 | 1.245 | 150.10 | 23.6 |
| 12.0 | 0.15 | 0.31 | -0.27 | 0.10 | 2.67 | 3.35 | 3.86 | -0.74 | 1.296 | 1.270 | 154.52 | 24.4 |
| 12.1 | 0.12 | 0.17 | -0.53 | 0.25 | 2.67 | 3.23 | 3.55 | -0.61 | 1.240 | 1.271 | 155.87 | 24.9 |
| 12.2 | 0.07 | 0.07 | -0.70 | 0.28 | 2.64 | 3.17 | 3.30 | -0.47 | 1.195 | 1.270 | 157.05 | 25.4 |
| 12.3 | 0.03 | -0.09 | -0.83 | 0.27 | 2.66 | 3.15 | 3.04 | -0.41 | 1.155 | 1.278 | 159.27 | 26.3 |
| 12.4 | -0.12 | -0.32 | -0.91 | 0.30 | 2.68 | 3.03 | 2.76 | -0.38 | 1.097 | 1.287 | 161.70 | 27.4 |
| 12.5 | -0.30 | -0.49 | -0.94 | 0.34 | 2.60 | 2.84 | 2.50 | -0.31 | 1.033 | 1.281 | 162.28 | 28.4 |
| 12.6 | -0.45 | -0.60 | -0.90 | 0.34 | 2.43 | 2.57 | 2.24 | -0.23 | 0.961 | 1.255 | 160.26 | 29.0 |
| 12.7 | -0.51 | -0.58 | -0.81 | 0.31 | 2.22 | 2.34 | 2.04 | -0.18 | 0.910 | 1.209 | 155.65 | 28.7 |
| 12.8 | -0.50 | -0.55 | -0.73 | 0.31 | 2.02 | 2.17 | 1.87 | -0.15 | 0.870 | 1.161 | 150.65 | 28.1 |
| 12.9 | -0.43 | -0.51 | -0.60 | 0.30 | 1.87 | 2.04 | 1.73 | -0.09 | 0.848 | 1.109 | 145.04 | 27.0 |
| 13.0 | -0.36 | -0.46 | -0.43 | 0.25 | 1.78 | 1.93 | 1.64 | -0.06 | 0.842 | 1.061 | 139.83 | 25.5 |
| 13.1 | -0.31 | -0.45 | -0.29 | 0.22 | 1.71 | 1.86 | 1.78 | -0.07 | 0.857 | 1.040 | 138.11 | 24.3 |
| 13.5 | -0.27 | -0.26 | -0.38 | 0.21 | 1.60 | 1.57 | 1.33 | 0.01 | 0.783 | 0.957 | 130.96 | 23.7 |
| 14.0 | -0.08 | -0.09 | -0.09 | 0.14 | 1.18 | 1.21 | 1.25 | 0.00 | 0.751 | 0.808 | 114.63 | 19.3 |
| 14.5 | 0.12 | 0.06 | 0.22 | 0.13 | 1.07 | 0.99 | 1.02 | 0.08 | 0.765 | 0.670 | 98.53 | 14.5 |
| 15.0 | 0.17 | 0.30 | 0.26 | -0.01 | 1.00 | 0.98 | 1.13 | 0.05 | 0.808 | 0.642 | 97.54 | 12.2 |
| 15.5 | 0.30 | 0.34 | 0.30 | 0.02 | 0.83 | 0.89 | 0.88 | -0.01 | 0.786 | 0.551 | 86.63 | 10.0 |
| 16.0 | 0.40 | 0.45 | 0.43 | 0.03 | 0.78 | 0.83 | 0.86 | -0.01 | 0.824 | 0.500 | 81.16 | 7.9 |
| 16.5 | 0.54 | 0.53 | 0.54 | 0.02 | 0.73 | 0.79 | 0.85 | -0.03 | 0.863 | 0.456 | 76.28 | 6.2 |
| 17.0 | 0.54 | 0.56 | 0.61 | 0.04 | 0.72 | 0.76 | 0.84 | -0.03 | 0.874 | 0.441 | 76.04 | 5.7 |
| 17.5 | 0.69 | 0.74 | 0.67 | 0.04 | 0.71 | 0.76 | 0.87 | 0.00 | 0.933 | 0.418 | 74.06 | 4.6 |
| 18.0 | 0.75 | 0.75 | 0.69 | 0.03 | 0.78 | 0.86 | 0.95 | -0.02 | 0.964 | 0.447 | 81.47 | 5.0 |
| 18.5 | 0.74 | 0.72 | 0.59 | 0.04 | 0.77 | 0.84 | 0.92 | -0.02 | 0.940 | 0.447 | 83.80 | 5.2 |
| 19.0 | 0.82 | 0.76 | 0.61 | 0.07 | 0.79 | 0.78 | 0.86 | -0.01 | 0.956 | 0.425 | 81.87 | 4.7 |
| 19.5 | 0.76 | 0.82 | 0.66 | 0.05 | 0.85 | 0.79 | 0.82 | 0.04 | 0.963 | 0.424 | 83.90 | 4.6 |
| 20.0 | 0.82 | 0.82 | 0.65 | 0.04 | 0.81 | 0.94 | 0.86 | 0.00 | 0.979 | 0.445 | 90.14 | 4.9 |
| 20.5 | 0.76 | 0.68 | 0.68 | 0.02 | 0.90 | 0.96 | 0.76 | 0.03 | 0.955 | 0.457 | 95.05 | 5.3 |
| 21.0 | 0.74 | 0.71 | 0.74 | 0.00 | 0.87 | 0.89 | 0.79 | 0.01 | 0.962 | 0.442 | 94.17 | 4.9 |
| 21.5 | 0.80 | 0.72 | 0.66 | 0.03 | 0.85 | 0.83 | 0.89 | -0.01 | 0.961 | 0.445 | 97.04 | 5.0 |
| 22.0 | 0.83 | 0.86 | 0.73 | 0.01 | 0.91 | 0.83 | 0.89 | 0.01 | 0.999 | 0.439 | 97.85 | 4.6 |
| 22.5 | 0.70 | 0.79 | 0.68 | 0.03 | 1.22 | 1.14 | 1.07 | -0.02 | 1.018 | 0.559 | 127.57 | 7.2 |

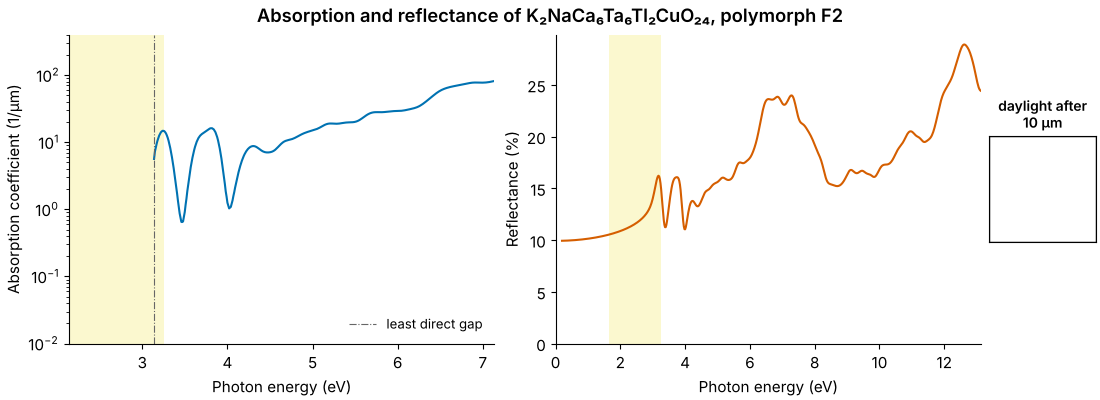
The absorption coefficient of the mean permittivity (left), and the reflectance face on as a mean over polarisations, smoothed by 0.05 eV (middle), moved up by 0.61 eV to HSE06's gap. Yellow marks the visible range. The square is the colour of daylight after 10 µm of the crystal, with no loss to reflection.

Daylight that has passed 10 µm of the crystal has the CIELAB coordinates L* 100, a* 0, b* 0, which is colourless. With no shift it has L* 98, a* -24, b* 116, which is yellow. Daylight and the eye are the CIE's standards, D65 and the observer of 1931. Excitons, which are left out, absorb below the gap, and so could colour it.

These are the most prominent peaks of the mean ε₂ between bands below 13 eV, after smoothing by 0.1 eV. The shares are those of the transitions within 0.25 eV of each, by the shells on which they start and end.

| Energy (eV) | ε₂ | Largest shares |
| --- | --- | --- |
| 3.24 | 1.14 | Cu d → Tl p 20%, O p → Tl p 11% and Cu d → O p 8% |
| 3.76 | 1.37 | Cu d → Tl p 17%, O p → Tl p 15% and Tl s → Tl p 8% |
| 6.80 | 4.86 | O p → Ta d 49% and O p → O p 14% |
| 11.88 | 3.34 | O p → Ca d 37%, O p → Ta d 16% and O p → O p 11% |

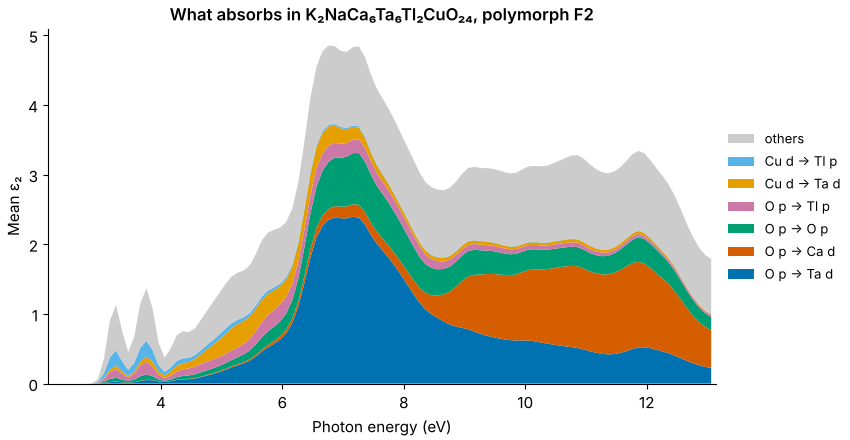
The mean ε₂, moved up by 0.61 eV to HSE06's gap, smoothed by 0.1 eV and split by the shells on which its transitions start and end. The shares are those at the coarser mesh's points, by the states' weights in the atoms' spheres.

#### Energy loss and films

A fast electron loses energy in proportion to −Im(1/ε), which peaks at a plasmon, where ε₁ passes through zero. A peak at which ε₁ stays far from zero comes from transitions between bands, and the main plasmon can lie above the range shown. Local fields, which are left out, move such peaks, and transitions above 30 eV count here only by their static part.

A free-standing film of thickness d passes the share |(1 − r²) e^(iδ) / (1 − r² e^(2iδ))|² of the light, with r = (√ε − 1)/(√ε + 1) and δ = 2π √ε d/λ. The table gives it in %, for the mean permittivity.

| Wavelength (nm) | 50 nm | 200 nm | 1000 nm |
| --- | --- | --- | --- |
| 193 | 5.1 | 0.0 | 0.0 |
| 248 | 39.7 | 3.6 | 0.0 |
| 355 | 59.6 | 53.1 | 36.7 |
| 405 | 55.1 | 70.1 | 69.7 |
| 486 | 63.7 | 70.2 | 63.6 |
| 589 | 70.2 | 69.1 | 80.5 |
| 656 | 73.7 | 83.6 | 99.6 |
| 1064 | 87.0 | 77.7 | 71.0 |
| 1550 | 93.3 | 66.8 | 66.8 |
| 2500 | 97.3 | 75.0 | 67.3 |

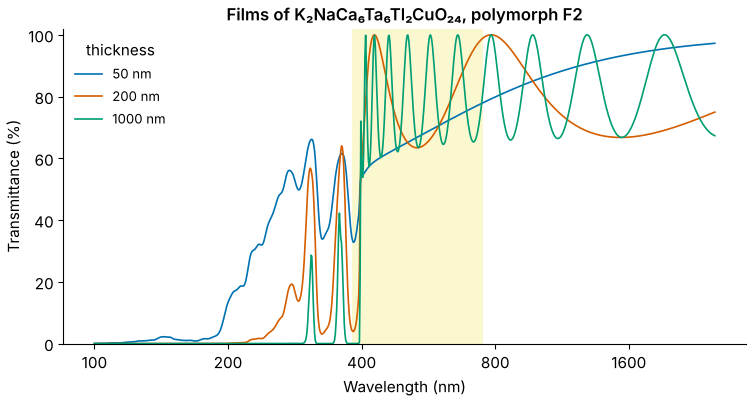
The transmittance of free-standing films of fine grains, with their interference fringes, moved up by 0.61 eV to HSE06's gap. Yellow marks the visible range.

#### Refractive index

Under the gap the principal indices are the roots of the tensor's eigenvalues, and the birefringence is the greatest less the least. The lattice's part, which lowers the index in the infrared, is left out.

| Wavelength (nm) | Least | Middle | Greatest | Mean | Birefringence |
| --- | --- | --- | --- | --- | --- |
| 486 | 1.974 | 1.980 | 2.180 | 2.045 | 0.205 |
| 589 | 1.944 | 1.945 | 2.089 | 1.993 | 0.145 |
| 656 | 1.932 | 1.933 | 2.063 | 1.976 | 0.130 |
| 1064 | 1.903 | 1.906 | 2.008 | 1.939 | 0.105 |
| 1550 | 1.894 | 1.898 | 1.994 | 1.929 | 0.099 |
| 2500 | 1.890 | 1.894 | 1.986 | 1.923 | 0.096 |
| 5000 | 1.888 | 1.892 | 1.983 | 1.921 | 0.095 |

The Abbe number is (n₅₈₉ − 1)/(n₄₈₆ − n₆₅₆) = 0.9927/0.06885 = 14. Infrared phonons and excitons, which are missing, would both lower it.

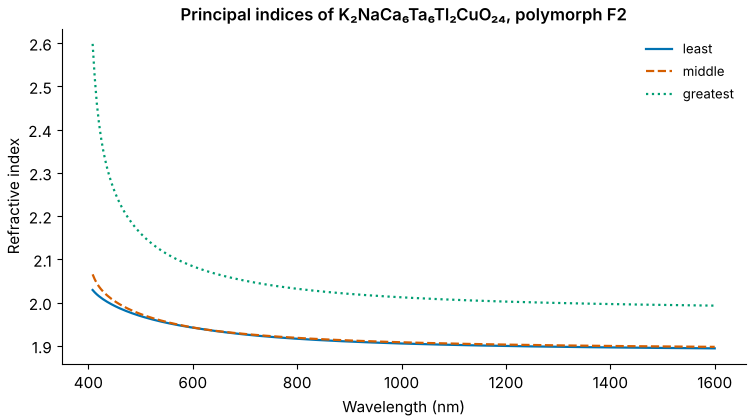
The three principal refractive indices where the crystal doesn't absorb by direct transitions, moved up by 0.61 eV to HSE06's gap. The lattice's part is left out.

Up to 2.35 eV the mean permittivity fits Sellmeier's form n² = 2.6905 + 0.9978 λ²/(λ² − 0.07771), with λ in µm, and misses by 5.2e-04 as a root mean square. From it come the group index, n − λ dn/dλ, and the dispersion of the group velocity, λ³/(2πc²) d²n/dλ². The lattice's part, which turns the dispersion negative in the infrared, is left out.

| Wavelength (nm) | Index | Group index | Dispersion (fs²/mm) |
| --- | --- | --- | --- |
| 589 | 1.994 | 2.180 | 789 |
| 656 | 1.977 | 2.113 | 601 |
| 1064 | 1.940 | 1.980 | 251 |
| 1550 | 1.929 | 1.947 | 153 |
| 2500 | 1.924 | 1.930 | 89 |

#### Excitons

The gap is indirect, so this is the exciton between the two band edges, and not the one that light makes directly. The band structure's run gave the edges' curvatures along x, y and z, as inverse masses in units of the free electron's: 0.147, 0.094, 0.530 for holes and 0.388, 0.199, 3.234 for electrons. Their means are 0.257 and 1.274, so the reduced mass is μ = 1/(0.257 + 1.274) = 0.653. With the electronic permittivity ε = 3.69, the hydrogen model binds an exciton by 13.606 eV × μ/ε² = 654 meV, at a radius of 0.529 Å × ε/μ = 3.0 Å. That radius is under 8 Å, the least at which the model is trusted here, so the number only says that the exciton is tightly bound.

#### As a solar absorber

A film of thickness d with a mirror behind it absorbs the share 1 − exp(−2αd) of each energy in the standard spectrum AM1.5G (ASTM G173, 1000 W/m²), which gives its short-circuit current J. Its dark current is taken as the emission of a perfect absorber with its gap of 2.7603 eV, without spin–orbit coupling, at 300 K: J₀ = 2πq (kT)³ (x² + 2x + 2) exp(−x)/(h³c²) = 1.35e-40 mA/cm², with q the electron's charge and x the gap over kT. So a weak edge lowers the current, and isn't allowed to raise the open-circuit voltage, V = kT ln(J/J₀ + 1)/q. The efficiency is the greatest power on the diode's curve, J × V × the fill factor, over the sunlight's. All the sunlight above the gap would give 3.4 mA/cm² and 7.8%, which is Shockley and Queisser's limit. Defects, reflection and transport are left out.

| Thickness (nm) | J (mA/cm²) | Share of the light above the gap (%) | V (V) | Fill factor | Efficiency (%) |
| --- | --- | --- | --- | --- | --- |
| 50 | 0.63 | 18 | 2.361 | 0.940 | 1.4 |
| 100 | 0.86 | 25 | 2.369 | 0.940 | 1.9 |
| 200 | 1.02 | 30 | 2.374 | 0.940 | 2.3 |
| 500 | 1.14 | 33 | 2.377 | 0.940 | 2.5 |
| 1000 | 1.19 | 35 | 2.378 | 0.941 | 2.7 |
| 2000 | 1.22 | 35 | 2.378 | 0.941 | 2.7 |
| 5000 | 1.22 | 36 | 2.378 | 0.941 | 2.7 |

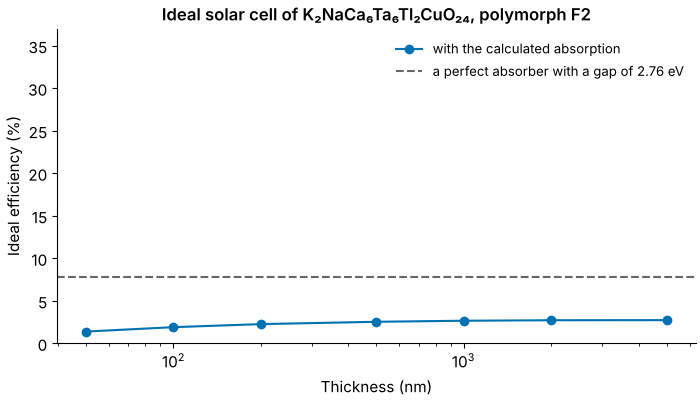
An ideal solar cell's efficiency against the film's thickness, with two passes of the light and a perfect absorber's dark current.

#### Error bars

Each value was found again from the coarser mesh's spectrum, and with the gap raised by its own error bar. Its error bar is the root of the sum of the two changes' squares. That covers the sampling of the Brillouin zone alone. The last column has each value with r²SCAN+rVV10's own gap, and so shows how much it hangs on the functional. Neither covers excitons, local fields or the lattice's motion.

|  | Finer mesh | Coarser mesh | Gap raised by its error bar | ± | With no shift |
| --- | --- | --- | --- | --- | --- |
| Mean electronic permittivity after the shift | 3.688 | 3.689 | 3.686 | 0.002 | 3.914 |
| Least principal permittivity | 3.561 | 3.561 | 3.560 | 0.001 | 3.763 |
| Greatest principal permittivity | 3.926 | 3.931 | 3.925 | 0.005 | 4.205 |
| Mean index at 589 nm | 1.9927 | 1.9936 | 1.9922 | 0.0011 | 2.1042 |
| Birefringence at 589 nm without local fields | 0.1452 | 0.1479 | 0.1448 | 0.0028 | 0.2528 |
| Abbe number | 14.4 | 14.2 | 14.5 | 0.2 | – |
| Energy at which absorption first reaches 1 per µm (eV) | 3.138 | 3.138 | 3.142 | 0.005 | 2.526 |
| Absorption 0.5 eV above the least direct gap (1/µm) | 10.05 | 2.70 | 10.08 | 7.36 | 8.30 |
| Absorption 1 eV above the least direct gap (1/µm) | 3.88 | 10.81 | 3.88 | 6.93 | 3.27 |
| Ideal solar efficiency of a 500 nm film (%) | 2.54 | 2.44 | 2.52 | 0.11 | 9.01 |
| Ideal solar efficiency of a 2 µm film (%) | 2.72 | 2.68 | 2.70 | 0.05 | 9.82 |
| Solar limit of a perfect absorber with the same gap (%) | 7.76 | 7.76 | 7.69 | 0.07 | 19.65 |
| Reflectance at 589 nm (%) | 11.00 | 11.02 | 10.99 | 0.02 | 12.65 |

The error bar of HSE06's gaps is the 0.0040 eV between its two meshes, and covers the mesh alone.

#### Limits

The least gap is 0.38 eV under the least direct one, and absorption between the two, which needs a phonon, is left out.

The shift rests on HSE06. Another hybrid can give another gap, which the error bars don't cover.

The exciton's radius is too small for the hydrogen model, so its binding is only a rough size.

Local fields differ between the axes, so they can change the birefringence by far more than its error bar here. A self-consistent response to a field includes them, and this spectrum doesn't.

Gaussians at a few k-points give the absorption just above the edge as separate bumps, and what they spill under the least direct gap is cut from ε₂ but kept in ε₁. So the onset and any thin film's efficiency are rough.

Not in the ±: the shift is matched to the least gap, but HSE06 widens the least direct gap by more than it does that one. HSE06's own least direct gap at its few points is 3.24 eV, against 3.14 after the shift. So the spectrum probably starts about 3% too low, and the values with the shift matched to the direct gap are the likelier for the onset, colour and any solar efficiency.

VASP, HSE06's levels at its least direct gap (eV).

```
 k-point     1 :       0.0000    0.0000    0.0000
  band No.  band energies     occupation
    173       2.0641      2.00000
    174       2.3953      2.00000
    175       5.6317      0.00000
    176       7.3794      0.00000
gap: 5.6317 − 2.3953 = 3.236
```

With the shift matched to that direct gap (the other values and the pictures keep the first shift).

```
shift (eV): 3.236 − 2.526 = 0.71, in place of 0.61
least direct gap (eV): 3.24, in place of 3.14
energy at which absorption first reaches 1 per µm (eV): 3.24, in place of 3.14
mean permittivity: 3.66, in place of 3.69
mean index at 589 nm: 1.980, in place of 1.993
ideal solar efficiency of a 500 nm film (%): 2.0, in place of 2.5
ideal solar efficiency of a 2 µm film (%): 2.2, in place of 2.7
colour of daylight after 10 µm (CIELAB): L* 100, a* 0, b* 0, in place of L* 100, a* 0, b* 0
```



Further known sources of error: the limited number of empty bands.

## Carrier masses of K2NaCa6Ta6Tl2CuO24 (F2)

The bands are VASP's, in r²SCAN, with a Hubbard U where the polymorph has one.

The values are those of state F2-1, which stands for the polymorph.

### The bands

The cell, in Å, is the one relaxed in r²SCAN+rVV10, with 42 atoms. Tensors below are in its Cartesian frame, directions in square brackets are the nearest short multiples of its vectors, within 8°, and k-points are fractions of its reciprocal vectors.

```
   -2.0102     0.0000     6.4085
    6.3864    -8.1521     0.0048
    6.3864     8.1521     0.0048
```

The density was found in r²SCAN without spin–orbit coupling, in VASP, with plane waves to 500 eV on a 4×3×3 mesh. rVV10, which serves the forces, is left out.

VASP printed these iterations, with the energy, its change and the residuals:

```
       N       E                     dE             d eps       ncg     rms          rms(c)
DAV:   1    -0.791999646778E+03   -0.79200E+03   -0.90135E+01  7512   0.528E+01    0.949E+01
DAV:   2    -0.781145835916E+03    0.10854E+02   -0.71039E+01  8120   0.424E+01    0.604E+01
DAV:   3    -0.780831000780E+03    0.31484E+00   -0.90515E+00  8456   0.131E+01    0.475E+01
DAV:   4    -0.806149234932E+03   -0.25318E+02   -0.38167E+01  8064   0.715E+01    0.749E+01
DAV:   5    -0.782135658857E+03    0.24014E+02   -0.15585E+01  8808   0.197E+01    0.244E+01
DAV:   6    -0.781040711521E+03    0.10949E+01   -0.77187E+00  9880   0.127E+01    0.336E+00
DAV:   7    -0.781002997080E+03    0.37714E-01   -0.88488E-01  9544   0.408E+00    0.292E+00
DAV:   8    -0.780950442007E+03    0.52555E-01   -0.12135E-01  9800   0.141E+00    0.267E+00
DAV:   9    -0.780832045074E+03    0.11840E+00   -0.54735E-02  8776   0.266E+00    0.197E+00
DAV:  10    -0.780728995071E+03    0.10305E+00   -0.17067E-01  9696   0.350E+00    0.123E+00
DAV:  11    -0.780731997039E+03   -0.30020E-02   -0.46411E-02  8432   0.752E-01    0.922E-01
DAV:  12    -0.780721922867E+03    0.10074E-01   -0.62568E-03  8304   0.603E-01    0.766E-01
DAV:  13    -0.780709233339E+03    0.12690E-01   -0.13859E-02  9360   0.751E-01    0.593E-01
DAV:  14    -0.780703080465E+03    0.61529E-02   -0.74499E-03  8544   0.624E-01    0.353E-01
DAV:  15    -0.780698536971E+03    0.45435E-02   -0.18464E-02  9592   0.105E+00    0.172E-01
DAV:  16    -0.780699301481E+03   -0.76451E-03   -0.66464E-03  9000   0.312E-01    0.120E-01
DAV:  17    -0.780699512813E+03   -0.21133E-03   -0.77324E-04  6304   0.122E-01    0.114E-01
DAV:  18    -0.780699242205E+03    0.27061E-03   -0.31234E-04  5272   0.155E-01    0.685E-02
DAV:  19    -0.780699118631E+03    0.12357E-03   -0.23091E-04  5272   0.102E-01    0.364E-02
DAV:  20    -0.780699096770E+03    0.21861E-04   -0.14509E-04  4680   0.581E-02    0.190E-02
DAV:  21    -0.780699097246E+03   -0.47612E-06   -0.72754E-05  4384   0.447E-02
   1 F= -.78069910E+03 E0= -.78069910E+03  d E =-.158671E-87
```

Transport needs the bands' slopes within a few kT of each edge, which a uniform mesh smooths over where a valley is narrow. So the levels were found on a 6×4×4 mesh, and its spacing was then halved, up to three times, wherever a band bends sharply near an edge. That gave 442 distinct k-points, 34 of them on the uniform mesh. 4 valence and 1 conduction bands come within 1.2 eV of the edges, and BoltzTraP2 fitted each by a Fourier series that reaches 144 Å in real space. The density, the levels and the fit took 11709 s on 16 CPUs (AMD EPYC).

These are the levels in eV that VASP returned at the 160 k-points that come nearest to either edge, with the nearest first. V1 is the highest valence level and C1 the lowest conduction level.

| k | V3 | V2 | V1 | C1 |
| --- | --- | --- | --- | --- |
| (0.5, 0.5, 0.5) | 2.8670 | 2.9561 | 3.3419 | 6.9812 |
| (0, 0, 0) | 2.8805 | 2.9005 | 2.9608 | 5.5048 |
| (0, 0, 0.062) | 2.8793 | 2.9014 | 2.9614 | 5.5057 |
| (0, 0.062, −0.062) | 2.8761 | 2.9031 | 2.9630 | 5.5066 |
| (0, 0.062, 0.062) | 2.8808 | 2.9011 | 2.9610 | 5.5068 |
| (0, 0, 0.125) | 2.8765 | 2.9035 | 2.9632 | 5.5084 |
| (0.5, 0.375, 0.5) | 2.8665 | 2.9565 | 3.3381 | 6.9738 |
| (0, 0.062, −0.125) | 2.8723 | 2.9052 | 2.9655 | 5.5091 |
| (0, 0.062, 0.125) | 2.8800 | 2.9026 | 2.9619 | 5.5096 |
| (0, 0.125, −0.125) | 2.8683 | 2.9071 | 2.9683 | 5.5116 |
| (0.5, 0.375, 0.375) | 2.8658 | 2.9582 | 3.3345 | 6.9625 |
| (0, 0.125, 0.125) | 2.8817 | 2.9032 | 2.9618 | 5.5124 |
| (0, 0, 0.188) | 2.8734 | 2.9060 | 2.9658 | 5.5125 |
| (0.5, 0.375, −0.375) | 2.8663 | 2.9558 | 3.3337 | 6.9737 |
| (0, 0.062, −0.188) | 2.8689 | 2.9074 | 2.9684 | 5.5131 |
| (0, 0.062, 0.188) | 2.8779 | 2.9051 | 2.9638 | 5.5137 |
| (0, 0.125, −0.188) | 2.8652 | 2.9090 | 2.9713 | 5.5154 |
| (0, 0.125, 0.188) | 2.8813 | 2.9053 | 2.9627 | 5.5164 |
| (0, 0, 0.25) | 2.8706 | 2.9083 | 2.9687 | 5.5173 |
| (0.5, 0.25, 0.5) | 2.8649 | 2.9572 | 3.3291 | 6.9609 |
| (0, 0.062, −0.25) | 2.8665 | 2.9094 | 2.9713 | 5.5178 |
| (0.417, 0.5, 0.5) | 2.8678 | 2.9570 | 3.3285 | 6.9188 |
| (0, 0.062, 0.25) | 2.8753 | 2.9078 | 2.9664 | 5.5185 |
| (0, 0.188, −0.188) | 2.8629 | 2.9107 | 2.9740 | 5.5191 |
| (0, 0.125, −0.25) | 2.8636 | 2.9108 | 2.9739 | 5.5200 |
| (0, 0.188, 0.188) | 2.8831 | 2.9069 | 2.9627 | 5.5204 |
| (0, 0.125, 0.25) | 2.8797 | 2.9081 | 2.9647 | 5.5211 |
| (0.417, 0.5, −0.375) | 2.8679 | 2.9566 | 3.3252 | 6.9011 |
| (0.5, 0.25, 0.375) | 2.8642 | 2.9598 | 3.3250 | 6.9506 |
| (0, 0, 0.312) | 2.8686 | 2.9104 | 2.9716 | 5.5221 |
| (0.417, 0.375, 0.5) | 2.8668 | 2.9579 | 3.3241 | 6.9300 |
| (0, 0.062, −0.312) | 2.8653 | 2.9111 | 2.9738 | 5.5227 |
| (0.5, 0.25, −0.375) | 2.8650 | 2.9564 | 3.3238 | 6.9605 |
| (0, 0.062, 0.312) | 2.8729 | 2.9102 | 2.9694 | 5.5232 |
| (0, 0.188, −0.25) | 2.8624 | 2.9123 | 2.9762 | 5.5235 |
| (0.417, −0.375, −0.375) | 2.8679 | 2.9576 | 3.3222 | 6.8845 |
| (0, 0.125, −0.312) | 2.8635 | 2.9124 | 2.9759 | 5.5248 |
| (0, 0.188, 0.25) | 2.8830 | 2.9096 | 2.9637 | 5.5249 |
| (0.042, 0, −0.062) | 2.8796 | 2.9201 | 2.9617 | 5.5251 |
| (0.042, 0, 0) | 2.8801 | 2.9176 | 2.9610 | 5.5252 |
| (0.042, −0.062, −0.062) | 2.8806 | 2.9231 | 2.9609 | 5.5252 |
| (0, 0.125, 0.312) | 2.8775 | 2.9109 | 2.9673 | 5.5258 |
| (0, 0, 0.375) | 2.8674 | 2.9119 | 2.9740 | 5.5262 |
| (0.417, 0.375, −0.375) | 2.8671 | 2.9565 | 3.3203 | 6.9133 |
| (0.5, 0.125, 0.5) | 2.8628 | 2.9579 | 3.3202 | 6.9503 |
| (0, 0.062, −0.375) | 2.8653 | 2.9125 | 2.9756 | 5.5268 |
| (0.417, 0.375, 0.375) | 2.8656 | 2.9600 | 3.3197 | 6.9356 |
| (0.042, 0, −0.125) | 2.8784 | 2.9222 | 2.9642 | 5.5269 |
| (0.042, 0.062, −0.062) | 2.8776 | 2.9177 | 2.9639 | 5.5270 |
| (0.042, −0.125, −0.062) | 2.8805 | 2.9257 | 2.9620 | 5.5270 |
| (0, 0.062, 0.375) | 2.8708 | 2.9120 | 2.9722 | 5.5272 |
| (0.042, 0, 0.062) | 2.8794 | 2.9154 | 2.9619 | 5.5272 |
| (0, 0.25, −0.25) | 2.8630 | 2.9140 | 2.9777 | 5.5278 |
| (0, 0.188, −0.312) | 2.8636 | 2.9139 | 2.9775 | 5.5281 |
| (0.042, 0.062, −0.125) | 2.8755 | 2.9196 | 2.9672 | 5.5287 |
| (0, 0.125, −0.375) | 2.8648 | 2.9137 | 2.9769 | 5.5289 |
| (0.042, −0.125, −0.125) | 2.8816 | 2.9292 | 2.9614 | 5.5289 |
| (0, 0, 0.438) | 2.8669 | 2.9129 | 2.9756 | 5.5290 |
| (0, 0.25, 0.25) | 2.8847 | 2.9122 | 2.9637 | 5.5293 |
| (0.042, 0.062, 0.062) | 2.8802 | 2.9135 | 2.9615 | 5.5293 |
| (0, 0.188, 0.312) | 2.8817 | 2.9126 | 2.9658 | 5.5294 |
| (0, 0.125, 0.375) | 2.8750 | 2.9130 | 2.9703 | 5.5296 |
| (0, 0.062, −0.438) | 2.8661 | 2.9133 | 2.9763 | 5.5296 |
| (0.5, 0, 0.5) | 2.8618 | 2.9582 | 3.3167 | 6.9460 |
| (0, 0.062, 0.438) | 2.8690 | 2.9132 | 2.9745 | 5.5299 |
| (0, 0, 0.5) | 2.8667 | 2.9132 | 2.9761 | 5.5300 |
| (0.417, 0.5, −0.25) | 2.8667 | 2.9569 | 3.3164 | 6.8886 |
| (0.042, 0, −0.188) | 2.8768 | 2.9237 | 2.9678 | 5.5304 |
| (0.042, 0.125, −0.062) | 2.8749 | 2.9163 | 2.9669 | 5.5304 |
| (0.042, −0.188, −0.062) | 2.8797 | 2.9273 | 2.9649 | 5.5305 |
| (0, 0.062, 0.5) | 2.8675 | 2.9136 | 2.9760 | 5.5307 |
| (0.042, 0, 0.125) | 2.8776 | 2.9143 | 2.9641 | 5.5308 |
| (0.5, 0.125, 0.375) | 2.8623 | 2.9603 | 3.3153 | 6.9417 |
| (0.417, 0.25, 0.5) | 2.8649 | 2.9586 | 3.3149 | 6.9240 |
| (0, 0.125, −0.438) | 2.8671 | 2.9145 | 2.9768 | 5.5317 |
| (0.042, 0.062, −0.188) | 2.8735 | 2.9212 | 2.9712 | 5.5320 |
| (0.042, 0.125, −0.125) | 2.8723 | 2.9182 | 2.9706 | 5.5320 |
| (0.5, 0.125, −0.375) | 2.8629 | 2.9580 | 3.3145 | 6.9465 |
| (0, 0.125, 0.438) | 2.8724 | 2.9143 | 2.9732 | 5.5321 |
| (0, 0.188, −0.375) | 2.8662 | 2.9153 | 2.9777 | 5.5321 |
| (0, 0.25, −0.312) | 2.8655 | 2.9157 | 2.9783 | 5.5322 |
| (0.042, −0.188, −0.125) | 2.8818 | 2.9316 | 2.9627 | 5.5323 |
| (0.5, 0.25, 0.25) | 2.8628 | 2.9625 | 3.3139 | 6.9376 |
| (0, 0.125, 0.5) | 2.8697 | 2.9148 | 2.9755 | 5.5329 |
| (0.042, 0.062, 0.125) | 2.8798 | 2.9126 | 2.9626 | 5.5330 |
| (0, 0.188, 0.375) | 2.8795 | 2.9149 | 2.9686 | 5.5331 |
| (0.417, −0.375, −0.25) | 2.8666 | 2.9589 | 3.3132 | 6.8733 |
| (0, 0.25, 0.312) | 2.8849 | 2.9153 | 2.9648 | 5.5336 |
| (0.5, 0.25, −0.25) | 2.8641 | 2.9578 | 3.3123 | 6.9475 |
| (0.042, 0, −0.25) | 2.8753 | 2.9245 | 2.9719 | 5.5349 |
| (0.042, 0.188, −0.062) | 2.8722 | 2.9162 | 2.9703 | 5.5349 |
| (0, 0.188, −0.438) | 2.8696 | 2.9163 | 2.9767 | 5.5350 |
| (0.042, −0.25, −0.062) | 2.8787 | 2.9279 | 2.9688 | 5.5350 |
| (0.042, 0.125, −0.188) | 2.8704 | 2.9199 | 2.9745 | 5.5352 |
| (0.042, 0, 0.188) | 2.8752 | 2.9144 | 2.9671 | 5.5354 |
| (0, 0.188, 0.438) | 2.8767 | 2.9163 | 2.9717 | 5.5355 |
| (0.5, 0, 0.375) | 2.8616 | 2.9596 | 3.3110 | 6.9394 |
| (0.042, −0.188, −0.188) | 2.8830 | 2.9353 | 2.9621 | 5.5356 |
| (0.417, 0.25, −0.375) | 2.8654 | 2.9571 | 3.3105 | 6.9100 |
| (0.417, 0.375, −0.25) | 2.8662 | 2.9566 | 3.3105 | 6.8982 |
| (0, 0.25, −0.375) | 2.8692 | 2.9173 | 2.9777 | 5.5361 |
| (0, 0.188, 0.5) | 2.8733 | 2.9167 | 2.9746 | 5.5361 |
| (0.042, 0.188, −0.125) | 2.8698 | 2.9180 | 2.9739 | 5.5363 |
| (0, 0.312, −0.312) | 2.8690 | 2.9177 | 2.9781 | 5.5365 |
| (0.042, 0.062, −0.25) | 2.8720 | 2.9223 | 2.9751 | 5.5365 |
| (0.042, 0.125, 0.125) | 2.8809 | 2.9119 | 2.9624 | 5.5367 |
| (0.042, −0.25, −0.125) | 2.8815 | 2.9324 | 2.9658 | 5.5367 |
| (0.417, 0.25, 0.375) | 2.8639 | 2.9616 | 3.3096 | 6.9246 |
| (0, 0.25, 0.375) | 2.8836 | 2.9178 | 2.9670 | 5.5372 |
| (0.042, 0.062, 0.188) | 2.8783 | 2.9131 | 2.9647 | 5.5376 |
| (0, 0.312, 0.312) | 2.8865 | 2.9185 | 2.9647 | 5.5377 |
| (0, 0.25, −0.438) | 2.8735 | 2.9186 | 2.9759 | 5.5389 |
| (0.417, 0.5, −0.125) | 2.8645 | 2.9577 | 3.3074 | 6.8857 |
| (0.042, 0.188, −0.188) | 2.8684 | 2.9198 | 2.9775 | 5.5393 |
| (0, 0.25, 0.438) | 2.8811 | 2.9192 | 2.9700 | 5.5394 |
| (0.042, 0.125, −0.25) | 2.8693 | 2.9214 | 2.9779 | 5.5396 |
| (0.042, 0.25, −0.062) | 2.8705 | 2.9170 | 2.9736 | 5.5398 |
| (0.042, 0, −0.312) | 2.8741 | 2.9248 | 2.9756 | 5.5399 |
| (0.042, −0.312, −0.062) | 2.8774 | 2.9278 | 2.9729 | 5.5399 |
| (0.042, −0.25, −0.188) | 2.8835 | 2.9373 | 2.9636 | 5.5399 |
| (0, 0.25, 0.5) | 2.8776 | 2.9193 | 2.9732 | 5.5400 |
| (0, 0.312, −0.375) | 2.8735 | 2.9197 | 2.9767 | 5.5402 |
| (0.417, 0.125, 0.5) | 2.8630 | 2.9588 | 3.3063 | 6.9076 |
| (0.042, 0, 0.25) | 2.8732 | 2.9156 | 2.9704 | 5.5404 |
| (0, 0.312, 0.375) | 2.8865 | 2.9213 | 2.9658 | 5.5411 |
| (0.042, 0.25, −0.125) | 2.8687 | 2.9187 | 2.9769 | 5.5411 |
| (0.042, 0.125, 0.188) | 2.8808 | 2.9127 | 2.9635 | 5.5413 |
| (0.042, 0.062, −0.312) | 2.8711 | 2.9231 | 2.9782 | 5.5415 |
| (0.042, −0.312, −0.125) | 2.8806 | 2.9320 | 2.9700 | 5.5415 |
| (0.042, 0.062, 0.25) | 2.8764 | 2.9147 | 2.9677 | 5.5426 |
| (0, 0.312, −0.438) | 2.8781 | 2.9214 | 2.9744 | 5.5428 |
| (0.417, −0.375, −0.125) | 2.8644 | 2.9595 | 3.3036 | 6.8715 |
| (0, 0.312, 0.438) | 2.8850 | 2.9227 | 2.9682 | 5.5433 |
| (0.417, 0, 0.5) | 2.8627 | 2.9584 | 3.3032 | 6.8927 |
| (0.042, 0.188, −0.25) | 2.8681 | 2.9216 | 2.9803 | 5.5436 |
| (0.417, −0.25, −0.25) | 2.8655 | 2.9612 | 3.3029 | 6.8612 |
| (0, 0.375, −0.375) | 2.8783 | 2.9222 | 2.9748 | 5.5437 |
| (0, 0.312, 0.5) | 2.8821 | 2.9226 | 2.9713 | 5.5439 |
| (0.042, 0.25, −0.188) | 2.8681 | 2.9206 | 2.9798 | 5.5439 |
| (0.042, −0.25, −0.25) | 2.8847 | 2.9411 | 2.9629 | 5.5439 |
| (0.5, 0.125, 0.25) | 2.8613 | 2.9638 | 3.3025 | 6.9270 |
| (0.042, 0.312, −0.062) | 2.8699 | 2.9184 | 2.9765 | 5.5444 |
| (0, 0.375, 0.375) | 2.8880 | 2.9245 | 2.9656 | 5.5445 |
| (0.042, 0.125, −0.312) | 2.8692 | 2.9226 | 2.9804 | 5.5445 |
| (0.042, −0.375, −0.062) | 2.8761 | 2.9271 | 2.9764 | 5.5445 |
| (0.042, −0.312, −0.188) | 2.8832 | 2.9372 | 2.9672 | 5.5445 |
| (0.042, 0, −0.375) | 2.8731 | 2.9247 | 2.9784 | 5.5446 |
| (0.417, 0.125, −0.375) | 2.8635 | 2.9582 | 3.3017 | 6.8949 |
| (0.042, 0, 0.312) | 2.8719 | 2.9173 | 2.9737 | 5.5450 |
| (0.5, 0.125, −0.25) | 2.8623 | 2.9606 | 3.3013 | 6.9322 |
| (0.042, 0.312, −0.125) | 2.8691 | 2.9201 | 2.9791 | 5.5456 |
| (0.417, 0.375, −0.125) | 2.8641 | 2.9582 | 3.3007 | 6.8914 |
| (0.042, 0.188, 0.188) | 2.8822 | 2.9139 | 2.9634 | 5.5459 |
| (0.042, −0.375, −0.125) | 2.8793 | 2.9307 | 2.9741 | 5.5459 |
| (0, 0.375, −0.438) | 2.8827 | 2.9245 | 2.9721 | 5.5462 |
| (0.042, 0.062, −0.375) | 2.8709 | 2.9235 | 2.9802 | 5.5462 |
| (0.042, 0.125, 0.25) | 2.8797 | 2.9149 | 2.9657 | 5.5462 |
| (0.417, 0.125, 0.375) | 2.8623 | 2.9616 | 3.3000 | 6.9073 |
| (0, 0.375, 0.438) | 2.8878 | 2.9263 | 2.9667 | 5.5466 |
| (0.042, 0.062, 0.312) | 2.8747 | 2.9169 | 2.9710 | 5.5471 |

BoltzTraP2 returned 3.3418 eV for the valence band's top and 5.5048 eV for the conduction band's bottom. Their difference is a gap of 2.163 eV, against 2.155 eV in the run that relaxed the cell, which had rVV10 and other settings. A semilocal gap is too narrow, and a hybrid functional widens it by mixing in exact exchange. In separate runs in our DFT code, the dielectric-dependent hybrid of r²SCAN made this state's gap 1.290 eV wider than r²SCAN did, so for transport the two sides were moved that much further apart. That matters only for carriers that heat excites across it, and leaves the masses as they are.

A series can swing between its points, so 40 further k-points beside the edges were calculated and kept out of the fit:

| k | V1 calculated | V1 fitted | C1 calculated | C1 fitted |
| --- | --- | --- | --- | --- |
| (−0.005, 0.011, 0.018) | 2.9608 | 2.9608 | 5.5051 | 5.5051 |
| (0.026, −0.028, 0.013) | 2.9611 | 2.9619 | 5.5129 | 5.5129 |
| (0.016, 0.071, −0.048) | 2.9629 | 2.9632 | 5.5097 | 5.5097 |
| (0.068, −0.057, −0.088) | 2.9618 | 2.9625 | 5.5583 | 5.5583 |
| (−0.005, 0.011, 0.268) | 2.9692 | 2.9691 | 5.5187 | 5.5187 |
| (0.026, −0.028, 0.263) | 2.9711 | 2.9713 | 5.5278 | 5.5278 |
| (0.016, 0.071, 0.202) | 2.9643 | 2.9648 | 5.5196 | 5.5196 |
| (0.068, −0.057, 0.162) | 2.9732 | 2.9728 | 5.5678 | 5.5678 |
| (−0.005, 0.011, −0.482) | 2.9761 | 2.9761 | 5.5302 | 5.5302 |
| (0.026, −0.028, −0.487) | 2.9775 | 2.9774 | 5.5376 | 5.5376 |
| (0.016, 0.071, 0.452) | 2.9751 | 2.9752 | 5.5343 | 5.5343 |
| (0.068, −0.057, 0.412) | 2.9882 | 2.9885 | 5.5833 | 5.5833 |
| (−0.005, 0.261, 0.268) | 2.9638 | 2.9633 | 5.5309 | 5.5309 |
| (0.026, 0.222, 0.263) | 2.9643 | 2.9656 | 5.5398 | 5.5398 |
| (0.016, 0.321, 0.202) | 2.9660 | 2.9669 | 5.5360 | 5.5360 |
| (0.068, 0.193, 0.162) | 2.9641 | 2.9632 | 5.5813 | 5.5813 |
| (−0.005, 0.261, −0.232) | 2.9776 | 2.9776 | 5.5276 | 5.5276 |
| (0.026, 0.222, −0.237) | 2.9783 | 2.9783 | 5.5328 | 5.5328 |
| (0.016, 0.321, −0.298) | 2.9787 | 2.9787 | 5.5390 | 5.5390 |
| (0.068, 0.193, −0.338) | 2.9925 | 2.9926 | 5.5846 | 5.5846 |
| (0.495, 0.011, −0.482) | 3.3165 | 3.3166 | 6.9458 | 6.9459 |
| (−0.474, −0.028, −0.487) | 3.3154 | 3.3154 | 6.9426 | 6.9440 |
| (−0.484, 0.071, 0.452) | 3.3167 | 3.3167 | 6.9421 | 6.9427 |
| (−0.432, −0.057, 0.412) | 3.3060 | 3.3060 | 6.9107 | 6.9130 |
| (0.495, 0.261, 0.268) | 3.3166 | 3.3165 | 6.9418 | 6.9421 |
| (−0.474, 0.222, 0.263) | 3.3118 | 3.3118 | 6.9249 | 6.9252 |
| (−0.484, 0.321, 0.202) | 3.3163 | 3.3163 | 6.9347 | 6.9348 |
| (−0.432, 0.193, 0.162) | 3.2923 | 3.2922 | 6.8778 | 6.8777 |
| (0.495, 0.261, −0.482) | 3.3297 | 3.3297 | 6.9641 | 6.9639 |
| (−0.474, 0.222, −0.487) | 3.3256 | 3.3256 | 6.9474 | 6.9493 |
| (−0.484, 0.321, 0.452) | 3.3338 | 3.3338 | 6.9569 | 6.9586 |
| (−0.432, 0.193, 0.412) | 3.3147 | 3.3147 | 6.8985 | 6.9001 |
| (0.495, 0.261, −0.232) | 3.3115 | 3.3116 | 6.9464 | 6.9465 |
| (−0.474, 0.222, −0.237) | 3.3068 | 3.3068 | 6.9376 | 6.9391 |
| (−0.484, 0.321, −0.298) | 3.3230 | 3.3231 | 6.9601 | 6.9609 |
| (−0.432, 0.193, −0.338) | 3.3068 | 3.3068 | 6.9133 | 6.9159 |
| (0.495, −0.489, −0.482) | 3.3417 | 3.3417 | 6.9801 | 6.9804 |
| (−0.474, 0.472, −0.487) | 3.3403 | 3.3404 | 6.9732 | 6.9753 |
| (−0.484, −0.429, 0.452) | 3.3394 | 3.3395 | 6.9781 | 6.9781 |
| (−0.432, 0.443, 0.412) | 3.3308 | 3.3307 | 6.9200 | 6.9232 |

Over all the bands, weighted by how near each level is to its edge, the root mean square miss is 0.1 meV. The series doesn't overshoot the calculated edges.

### Valleys and band edges

A valley is a minimum of a band's distance from the gap. Minima with a barrier of under 15 meV between them count as one valley, which is placed at a point of symmetry if it holds one, and its depth is that of its lowest point. These lie within 0.3 eV of their edge. Copies are those that symmetry makes, less any that are joined in that way, and more copies or bands hold more carriers at the same energy.

| Carriers | k | Depth (eV) | Copies | Bands |
| --- | --- | --- | --- | --- |
| holes | (0.5, 0.5, 0.5) | 0.000 | 1 | 1 |
| electrons | (0, 0, 0) | 0.000 | 1 | 1 |

The highest valence band is 0.38 eV wide among the calculated points, and the lowest conduction band 1.48 eV.

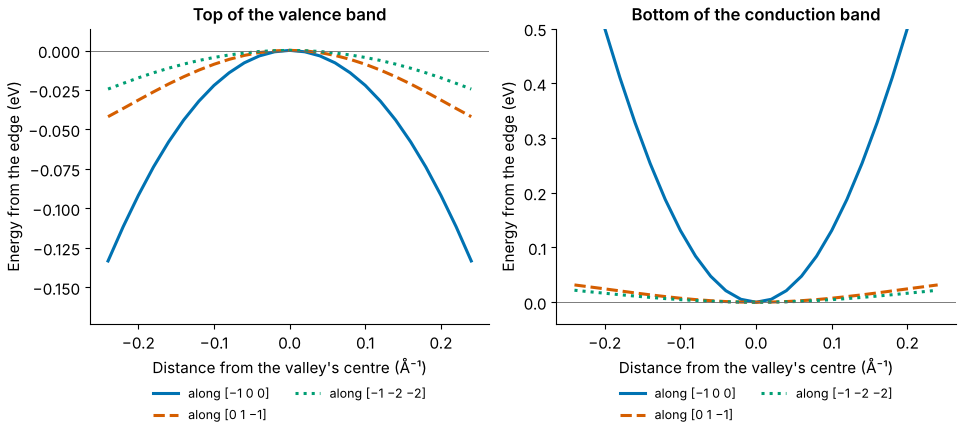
The interpolated bands of K2NaCa6Ta6Tl2CuO24 (F2) near each edge, in r²SCAN, along the three principal axes of that side's conductivity. Thick lines are the band at the edge, and thin ones any of the next three that come into view. The two panels have their own scales.

The band at the holes' edge, in eV from that edge, through k = (0.5, 0.5, 0.5):

| Distance (Å⁻¹) | Along [−1 0 0] | Along [0 1 −1] | Along [−1 −2 −2] |
| --- | --- | --- | --- |
| −0.24 | −0.1333 | −0.0419 | −0.0244 |
| −0.22 | −0.1116 | −0.0367 | −0.0208 |
| −0.20 | −0.0918 | −0.0314 | −0.0173 |
| −0.18 | −0.0738 | −0.0262 | −0.0141 |
| −0.16 | −0.0579 | −0.0212 | −0.0112 |
| −0.14 | −0.0440 | −0.0166 | −0.0086 |
| −0.12 | −0.0321 | −0.0124 | −0.0063 |
| −0.10 | −0.0221 | −0.0087 | −0.0044 |
| −0.08 | −0.0141 | −0.0056 | −0.0028 |
| −0.06 | −0.0078 | −0.0031 | −0.0016 |
| −0.04 | −0.0034 | −0.0013 | −0.0006 |
| −0.02 | −0.0008 | −0.0002 | −0.0001 |
| 0.00 | 0.0001 | 0.0001 | 0.0001 |
| 0.02 | −0.0008 | −0.0002 | −0.0001 |
| 0.04 | −0.0034 | −0.0013 | −0.0006 |
| 0.06 | −0.0078 | −0.0031 | −0.0016 |
| 0.08 | −0.0141 | −0.0056 | −0.0028 |
| 0.10 | −0.0221 | −0.0087 | −0.0044 |
| 0.12 | −0.0321 | −0.0124 | −0.0063 |
| 0.14 | −0.0440 | −0.0166 | −0.0086 |
| 0.16 | −0.0579 | −0.0212 | −0.0112 |
| 0.18 | −0.0738 | −0.0262 | −0.0141 |
| 0.20 | −0.0918 | −0.0314 | −0.0173 |
| 0.22 | −0.1116 | −0.0367 | −0.0208 |
| 0.24 | −0.1333 | −0.0419 | −0.0244 |

Its rise is its mean move away from the gap at ±0.04 Å⁻¹, and a parabola has m/mₑ = 3.81 eV Å² × k² over that rise. These masses are the fitted series' at this one point, and the next section's average over all the warm carriers.

| Along | Rise (meV) | Mass (mₑ) |
| --- | --- | --- |
| [−1 0 0] | 3.50 | 1.7 |
| [0 1 −1] | 1.40 | 4.4 |
| [−1 −2 −2] | 0.70 | 8.7 |

The band at the electrons' edge, in eV from that edge, through k = (0, 0, 0):

| Distance (Å⁻¹) | Along [−1 0 0] | Along [0 1 −1] | Along [−1 −2 −2] |
| --- | --- | --- | --- |
| −0.24 | 0.6999 | 0.0316 | 0.0219 |
| −0.22 | 0.5974 | 0.0280 | 0.0191 |
| −0.20 | 0.5006 | 0.0244 | 0.0164 |
| −0.18 | 0.4107 | 0.0207 | 0.0137 |
| −0.16 | 0.3283 | 0.0170 | 0.0112 |
| −0.14 | 0.2537 | 0.0135 | 0.0088 |
| −0.12 | 0.1877 | 0.0103 | 0.0066 |
| −0.10 | 0.1311 | 0.0073 | 0.0047 |
| −0.08 | 0.0842 | 0.0048 | 0.0031 |
| −0.06 | 0.0475 | 0.0028 | 0.0017 |
| −0.04 | 0.0211 | 0.0012 | 0.0007 |
| −0.02 | 0.0053 | 0.0003 | 0.0002 |
| 0.00 | 0.0000 | 0.0000 | 0.0000 |
| 0.02 | 0.0053 | 0.0003 | 0.0002 |
| 0.04 | 0.0211 | 0.0012 | 0.0007 |
| 0.06 | 0.0475 | 0.0028 | 0.0017 |
| 0.08 | 0.0842 | 0.0048 | 0.0031 |
| 0.10 | 0.1311 | 0.0073 | 0.0047 |
| 0.12 | 0.1877 | 0.0103 | 0.0066 |
| 0.14 | 0.2537 | 0.0135 | 0.0088 |
| 0.16 | 0.3283 | 0.0170 | 0.0112 |
| 0.18 | 0.4107 | 0.0207 | 0.0137 |
| 0.20 | 0.5006 | 0.0244 | 0.0164 |
| 0.22 | 0.5974 | 0.0280 | 0.0191 |
| 0.24 | 0.6999 | 0.0316 | 0.0219 |

Its rises and masses are found in the same way.

| Along | Rise (meV) | Mass (mₑ) |
| --- | --- | --- |
| [−1 0 0] | 21.10 | 0.29 |
| [0 1 −1] | 1.20 | 5.1 |
| [−1 −2 −2] | 0.70 | 8.7 |

### Effective masses

The mass that counts for conduction averages over every valley and band that the carriers occupy. With one time τ between collisions, σ = ne²τ/m, so the calculated σ/τ and n give the tensor 1/m without any knowledge of τ.

For holes at 300 K, BoltzTraP2 returned these densities and conductivities, with σ/τ in 10¹⁶ S/(m s):

| Fermi level into the band (eV) | Holes per cm³ | xx | xy | xz | yy | yz | zz |
| --- | --- | --- | --- | --- | --- | --- | --- |
| −0.260 | 1.04×10¹⁶ | 0.0027 | 0.0000 | −0.0047 | 0.0022 | 0.0000 | 0.0158 |
| −0.240 | 2.25×10¹⁶ | 0.0059 | 0.0000 | −0.0102 | 0.0047 | 0.0000 | 0.0342 |
| −0.220 | 4.87×10¹⁶ | 0.0129 | 0.0000 | −0.0222 | 0.0103 | 0.0000 | 0.0742 |
| −0.200 | 1.06×10¹⁷ | 0.0279 | 0.0000 | −0.0480 | 0.0223 | 0.0000 | 0.1609 |
| −0.180 | 2.29×10¹⁷ | 0.0604 | 0.0000 | −0.1041 | 0.0483 | 0.0000 | 0.3487 |
| −0.160 | 4.96×10¹⁷ | 0.1308 | 0.0000 | −0.2255 | 0.1045 | 0.0000 | 0.7555 |
| −0.140 | 1.07×10¹⁸ | 0.2833 | 0.0000 | −0.4884 | 0.2262 | 0.0000 | 1.6361 |
| −0.120 | 2.32×10¹⁸ | 0.6126 | 0.0000 | −1.0567 | 0.4888 | 0.0000 | 3.5398 |
| −0.100 | 5.02×10¹⁸ | 1.3208 | 0.0000 | −2.2813 | 1.0522 | 0.0000 | 7.6416 |
| −0.080 | 1.08×10¹⁹ | 2.8306 | 0.0000 | −4.9025 | 2.2472 | 0.0000 | 16.4191 |
| −0.060 | 2.29×10¹⁹ | 5.9904 | 0.0000 | −10.4347 | 4.7207 | 0.0000 | 34.9350 |
| −0.040 | 4.78×10¹⁹ | 12.3600 | 0.0000 | −21.7831 | 9.5926 | 0.0000 | 72.8777 |
| −0.020 | 9.60×10¹⁹ | 24.3281 | 0.0000 | −43.8491 | 18.3190 | 0.0000 | 146.5010 |

Between those rows, the 1.0×10¹⁷ holes per cm³ of a net doping of 10¹⁷ have this σ/τ, in the same unit:

```
    0.026380     0.000000    -0.045458
    0.000000     0.021078     0.000000
   -0.045458     0.000000     0.152290
```

Dividing by ne²/mₑ = 0.2818, also in that unit, gives 1/m in 1/mₑ:

```
    0.09361     0.00000    -0.16132
    0.00000     0.07480     0.00000
   -0.16132     0.00000     0.54043
```

Its principal masses are 1.7 along [1 0 0], 13 along [0 −1 1] and 24 along [1 2 2]. The conductivity mass of grains side by side is their harmonic mean, 4.23 mₑ. The Fermi level lies 0.201 eV from the edge, inside the gap, where one parabolic band of free electrons would hold 1.04×10¹⁶ per cm³. The density-of-states mass is therefore (1.00×10¹⁷/1.04×10¹⁶)^(2/3) = 4.53 mₑ.

With four different tenths of the k-points left out of the fit, though never the two at the edges, the conductivity mass is 4.225, 4.231, 4.233 and 4.228. Its largest change, 0.0074 mₑ, is taken as the error from the sampling.

For electrons at 300 K, BoltzTraP2 returned these densities and conductivities, with σ/τ in 10¹⁶ S/(m s):

| Fermi level into the band (eV) | Electrons per cm³ | xx | xy | xz | yy | yz | zz |
| --- | --- | --- | --- | --- | --- | --- | --- |
| −0.240 | 1.02×10¹⁶ | 0.0094 | 0.0000 | −0.0280 | 0.0013 | 0.0000 | 0.0915 |
| −0.220 | 2.22×10¹⁶ | 0.0203 | 0.0000 | −0.0606 | 0.0028 | 0.0000 | 0.1983 |
| −0.200 | 4.80×10¹⁶ | 0.0440 | 0.0000 | −0.1314 | 0.0061 | 0.0000 | 0.4297 |
| −0.180 | 1.04×10¹⁷ | 0.0954 | 0.0000 | −0.2848 | 0.0131 | 0.0000 | 0.9313 |
| −0.160 | 2.26×10¹⁷ | 0.2067 | 0.0000 | −0.6170 | 0.0284 | 0.0000 | 2.0178 |
| −0.140 | 4.89×10¹⁷ | 0.4476 | 0.0000 | −1.3363 | 0.0615 | 0.0000 | 4.3699 |
| −0.120 | 1.06×10¹⁸ | 0.9684 | 0.0000 | −2.8912 | 0.1328 | 0.0000 | 9.4539 |
| −0.100 | 2.28×10¹⁸ | 2.0899 | 0.0000 | −6.2413 | 0.2856 | 0.0000 | 20.4066 |
| −0.080 | 4.90×10¹⁸ | 4.4880 | 0.0000 | −13.4102 | 0.6087 | 0.0000 | 43.8372 |
| −0.060 | 1.04×10¹⁹ | 9.5380 | 0.0000 | −28.5314 | 1.2732 | 0.0000 | 93.2275 |
| −0.040 | 2.17×10¹⁹ | 19.8492 | 0.0000 | −59.5082 | 2.5644 | 0.0000 | 194.2790 |
| −0.020 | 4.36×10¹⁹ | 39.7120 | 0.0000 | −119.5450 | 4.8143 | 0.0000 | 389.6650 |
| 0.000 | 8.21×10¹⁹ | 74.3953 | 0.0000 | −225.4290 | 8.0503 | 0.0000 | 732.9100 |

Between those rows, the 1.0×10¹⁷ electrons per cm³ of a net doping of 10¹⁷ have this σ/τ, in the same unit:

```
    0.0916     0.0000    -0.2735
    0.0000     0.0126     0.0000
   -0.2735     0.0000     0.8945
```

Dividing by ne²/mₑ = 0.2818, also in that unit, gives 1/m in 1/mₑ:

```
    0.325     0.000    -0.971
    0.000     0.045     0.000
   -0.971     0.000     3.174
```

Its principal masses are 0.29 along [1 0 0], 22 along [0 −1 1] and over 30 along [1 2 2]. The conductivity mass of grains side by side is their harmonic mean, 0.846 mₑ. The Fermi level lies 0.181 eV from the edge, inside the gap, where one parabolic band of free electrons would hold 2.28×10¹⁶ per cm³. The density-of-states mass is therefore (1.00×10¹⁷/2.28×10¹⁶)^(2/3) = 2.68 mₑ.

With four different tenths of the k-points left out of the fit, though never the two at the edges, the conductivity mass is 0.8464, 0.8465, 0.8463 and 0.8463. Its largest change, 1.6×10⁻⁴ mₑ, is taken as the error from the sampling. BoltzTraP2's four fits and sums, for both carriers, took 11 s on 4 CPUs (Intel Xeon @ 2.80GHz).

Hotter carriers reach further from the edge, where a band is no longer a parabola and other valleys begin:

| Carriers | T (K) | Lightest | Middle | Heaviest | Conductivity mass | Density-of-states mass |
| --- | --- | --- | --- | --- | --- | --- |
| holes | 300 | 1.69 | 13.4 | 24.1 | 4.23 | 4.53 |
| holes | 600 | 1.69 | 24.8 | over 30 | 4.59 | 3.78 |
| holes | 900 | 1.81 | over 30 | over 30 | 5.06 | 3.28 |
| electrons | 300 | 0.288 | 22.4 | over 30 | 0.846 | 2.68 |
| electrons | 600 | 0.290 | over 30 | over 30 | 0.860 | 2.19 |
| electrons | 900 | 0.292 | over 30 | over 30 | 0.869 | 1.83 |

### The undoped crystal

A band holds carriers as N = 2(m kT/2πħ²)^(3/2) levels at its edge would, with m the density-of-states mass above. Heat then excites nᵢ = √(N_c N_v) exp(−E_g/2kT) of each kind. The gap is 2.163 + 1.290 = 3.453 eV, with the correction from the dielectric-dependent hybrid of r²SCAN, and is kept at its value for atoms at rest. Hybrids differ in how much exact exchange they mix in, and so in the gap. In the calculation of this polymorph's optics, HSE06 widens it by 2.760 − 2.149 = 0.611 eV. That would multiply nᵢ at 300 K by exp((1.290 − 0.611) eV/2kT), which is about 5.1×10⁵, and shows how uncertain nᵢ is.

| T (K) | N_c (per cm³) | N_v (per cm³) | E_g/2kT | nᵢ (per cm³) | Fermi level above the valence top (eV) |
| --- | --- | --- | --- | --- | --- |
| 300 | 1.10×10²⁰ | 2.42×10²⁰ | 66.78 | 1.62×10⁻⁹ | 1.737 |
| 600 | 2.29×10²⁰ | 5.22×10²⁰ | 33.39 | 1.09×10⁶ | 1.748 |
| 900 | 3.24×10²⁰ | 7.74×10²⁰ | 22.26 | 1.07×10¹¹ | 1.760 |

### Limits

A mass's error bar is its largest change when a tenth of the k-points is left out of the fit. That covers the sampling alone, and not the functional or the model. Along [0 −1 1] and [1 2 2] the electrons' mass is over 3, so their motion that way would be by hopping, and band transport's values along it aren't to be believed. Spin–orbit coupling is left out of F2-1, though heavy elements make up much of a band edge in the run that relaxed the cell, so that side's mass is uncertain. No Boltzmann mobility is given for holes. The holes' conductivity mass is over 3 electron masses, so they would go only about an atomic spacing between collisions, and band transport doesn't describe them. No Boltzmann mobility is given for electrons. It would need the static permittivity and the elastic constants of this cell from DFT. Whether the crystal can be doped is a question for its defects.

## Thermoelectric transport in K2NaCa6Ta6Tl2CuO24 (F2)

The bands are VASP's, in r²SCAN, with a Hubbard U where the polymorph has one.

The values are those of state F2-1, which stands for the polymorph. The bands, and any rates of scattering, are those of the calculation of the carriers.

### From the bands alone

The Seebeck coefficient S is the mean entropy that a carrier takes with it, over its charge. It depends on how the time between collisions changes with energy, and not on its size, so with few carriers, all of one kind, the bands nearly settle it. Rigid bands are filled to each doping. Two simple models show how much it hangs on the scattering: one time for all carriers, and a rate in proportion to the density of states, as sound waves give. σ/τ is the conductivity for each second of that one time. A mean S is tr(σS)/tr σ, in which each direction counts by its conductivity, so off-diagonal terms can put it outside the three entries shown. The second model's rate can turn the sign of S, which is that model's doing and no prediction. Where heat excites about as many carriers as the doping gives, electrons and holes cancel in S, which then hangs on the gap and on the ratio of their times.

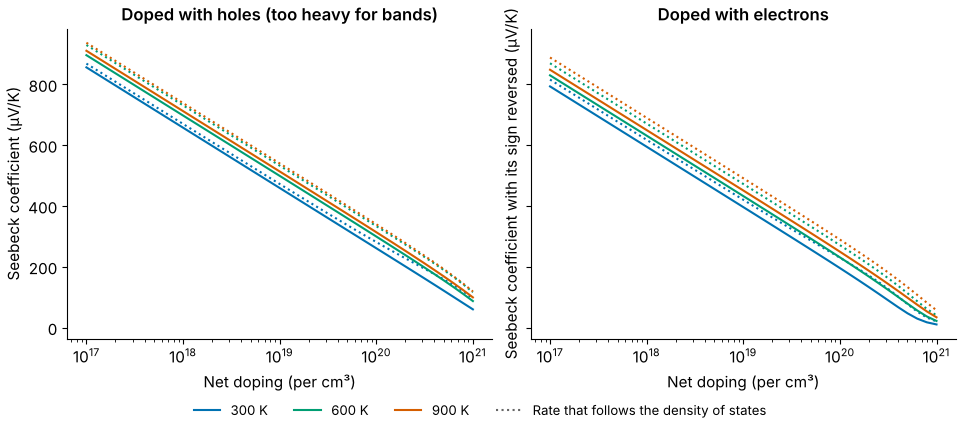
The Seebeck coefficient of K2NaCa6Ta6Tl2CuO24 (F2) from its bands alone, for grains side by side. Solid lines give every carrier the same time between collisions, and dotted ones a rate of scattering in proportion to the density of states. Where the carriers are too heavy for bands, the values are only formal.

With holes, which are too heavy for band transport, so that these are formal values, BoltzTraP2's sums give the following, with S in μV/K:

| T (K) | Net doping per cm³ | Fermi level into the band (eV) | S xx | S yy | S zz | Mean S | Mean S in the second model | σ/τ (S/(m s)) |
| --- | --- | --- | --- | --- | --- | --- | --- | --- |
| 300 | 10¹⁷ | −0.201 | +800 | +795 | +865 | +856 | +868 | 6.66×10¹⁴ |
| 300 | 3×10¹⁷ | −0.173 | +706 | +700 | +771 | +761 | +774 | 2.00×10¹⁵ |
| 300 | 10¹⁸ | −0.142 | +602 | +597 | +667 | +658 | +670 | 6.66×10¹⁵ |
| 300 | 3×10¹⁸ | −0.113 | +507 | +502 | +572 | +563 | +575 | 2.00×10¹⁶ |
| 300 | 10¹⁹ | −0.082 | +403 | +398 | +468 | +459 | +472 | 6.65×10¹⁶ |
| 300 | 3×10¹⁹ | −0.053 | +308 | +303 | +374 | +365 | +380 | 1.99×10¹⁷ |
| 300 | 10²⁰ | −0.019 | +202 | +197 | +269 | +261 | +281 | 6.56×10¹⁷ |
| 300 | 3×10²⁰ | +0.018 | +100 | +95 | +173 | +166 | +197 | 1.92×10¹⁸ |
| 300 | 10²¹ | +0.093 | −22 | −28 | +58 | +60 | +96 | 5.97×10¹⁸ |
| 600 | 10¹⁷ | −0.443 | +830 | +827 | +900 | +896 | +930 | 6.15×10¹⁴ |
| 600 | 3×10¹⁷ | −0.386 | +736 | +732 | +805 | +801 | +835 | 1.84×10¹⁵ |
| 600 | 10¹⁸ | −0.323 | +632 | +628 | +701 | +698 | +731 | 6.15×10¹⁵ |
| 600 | 3×10¹⁸ | −0.267 | +537 | +533 | +607 | +603 | +636 | 1.84×10¹⁶ |
| 600 | 10¹⁹ | −0.204 | +433 | +429 | +503 | +499 | +533 | 6.14×10¹⁶ |
| 600 | 3×10¹⁹ | −0.146 | +338 | +334 | +408 | +404 | +438 | 1.84×10¹⁷ |
| 600 | 10²⁰ | −0.081 | +232 | +228 | +303 | +299 | +334 | 6.10×10¹⁷ |
| 600 | 3×10²⁰ | −0.014 | +131 | +127 | +204 | +202 | +237 | 1.80×10¹⁸ |
| 600 | 10²¹ | +0.095 | +5 | +6 | +85 | +87 | +116 | 5.68×10¹⁸ |
| 900 | 10¹⁷ | −0.694 | +849 | +849 | +911 | +911 | +937 | 5.57×10¹⁴ |
| 900 | 3×10¹⁷ | −0.609 | +754 | +754 | +817 | +816 | +842 | 1.67×10¹⁵ |
| 900 | 10¹⁸ | −0.516 | +650 | +650 | +713 | +712 | +739 | 5.57×10¹⁵ |
| 900 | 3×10¹⁸ | −0.431 | +556 | +556 | +618 | +617 | +644 | 1.67×10¹⁶ |
| 900 | 10¹⁹ | −0.337 | +452 | +452 | +514 | +514 | +540 | 5.57×10¹⁶ |
| 900 | 3×10¹⁹ | −0.251 | +357 | +357 | +419 | +419 | +445 | 1.67×10¹⁷ |
| 900 | 10²⁰ | −0.154 | +251 | +251 | +314 | +314 | +340 | 5.52×10¹⁷ |
| 900 | 3×10²⁰ | −0.058 | +151 | +153 | +215 | +216 | +241 | 1.62×10¹⁸ |
| 900 | 10²¹ | +0.079 | +31 | +41 | +97 | +99 | +119 | 4.89×10¹⁸ |

With four different tenths of the k-points left out of the fit, the mean S at 300 K and 10¹⁹ holes per cm³ is +459.0, +459.2, +459.2 and +459.2.

With electrons, BoltzTraP2's sums give the following, with S in μV/K:

| T (K) | Net doping per cm³ | Fermi level into the band (eV) | S xx | S yy | S zz | Mean S | Mean S in the second model | σ/τ (S/(m s)) |
| --- | --- | --- | --- | --- | --- | --- | --- | --- |
| 300 | 10¹⁷ | −0.181 | −734 | −713 | −772 | −793 | −816 | 3.33×10¹⁵ |
| 300 | 3×10¹⁷ | −0.153 | −640 | −618 | −677 | −699 | −721 | 9.99×10¹⁵ |
| 300 | 10¹⁸ | −0.121 | −536 | −515 | −573 | −595 | −617 | 3.33×10¹⁶ |
| 300 | 3×10¹⁸ | −0.093 | −441 | −420 | −479 | −500 | −523 | 9.99×10¹⁶ |
| 300 | 10¹⁹ | −0.061 | −337 | −316 | −375 | −396 | −420 | 3.33×10¹⁷ |
| 300 | 3×10¹⁹ | −0.031 | −241 | −219 | −279 | −301 | −328 | 9.97×10¹⁷ |
| 300 | 10²⁰ | +0.007 | −134 | −111 | −172 | −196 | −230 | 3.31×10¹⁸ |
| 300 | 3×10²⁰ | +0.060 | −30 | −4 | −68 | −95 | −132 | 9.83×10¹⁸ |
| 300 | 10²¹ | +0.341 | 0 | +4 | −6 | −10 | −20 | 3.07×10¹⁹ |
| 600 | 10¹⁷ | −0.400 | −772 | −749 | −807 | −830 | −869 | 3.28×10¹⁵ |
| 600 | 3×10¹⁷ | −0.343 | −677 | −655 | −712 | −735 | −775 | 9.84×10¹⁵ |
| 600 | 10¹⁸ | −0.281 | −573 | −551 | −609 | −631 | −671 | 3.28×10¹⁶ |
| 600 | 3×10¹⁸ | −0.224 | −479 | −456 | −514 | −537 | −576 | 9.83×10¹⁶ |
| 600 | 10¹⁹ | −0.161 | −375 | −352 | −410 | −433 | −472 | 3.28×10¹⁷ |
| 600 | 3×10¹⁹ | −0.102 | −279 | −256 | −314 | −337 | −377 | 9.83×10¹⁷ |
| 600 | 10²⁰ | −0.031 | −171 | −147 | −207 | −231 | −271 | 3.27×10¹⁸ |
| 600 | 3×10²⁰ | +0.054 | −68 | −42 | −104 | −129 | −168 | 9.74×10¹⁸ |
| 600 | 10²¹ | +0.346 | 0 | +10 | −12 | −22 | −40 | 3.06×10¹⁹ |
| 900 | 10¹⁷ | −0.627 | −792 | −770 | −826 | −848 | −888 | 3.24×10¹⁵ |
| 900 | 3×10¹⁷ | −0.542 | −698 | −675 | −731 | −753 | −794 | 9.73×10¹⁵ |
| 900 | 10¹⁸ | −0.448 | −594 | −571 | −627 | −650 | −690 | 3.24×10¹⁶ |
| 900 | 3×10¹⁸ | −0.363 | −499 | −477 | −532 | −555 | −595 | 9.73×10¹⁶ |
| 900 | 10¹⁹ | −0.268 | −395 | −372 | −428 | −451 | −491 | 3.24×10¹⁷ |
| 900 | 3×10¹⁹ | −0.181 | −299 | −277 | −333 | −356 | −396 | 9.72×10¹⁷ |
| 900 | 10²⁰ | −0.078 | −193 | −169 | −226 | −250 | −289 | 3.23×10¹⁸ |
| 900 | 3×10²⁰ | +0.040 | −90 | −66 | −124 | −148 | −186 | 9.64×10¹⁸ |
| 900 | 10²¹ | +0.355 | −5 | +9 | −21 | −34 | −57 | 3.04×10¹⁹ |

With four different tenths of the k-points left out of the fit, the mean S at 300 K and 10¹⁹ electrons per cm³ is −396.3, −396.3, −396.3 and −396.3.

### Limits

The error bar on a Seebeck coefficient from the bands alone is its largest change when a tenth of the k-points is left out of the fit. That covers the sampling alone, and not the functional or the model. Along [0 −1 1] and [1 2 2] the electrons' mass is over 3, so their motion that way would be by hopping, and band transport's values along it aren't to be believed. Spin–orbit coupling is left out of F2-1, though heavy elements make up much of a band edge in the run that relaxed the cell, so that side's mass is uncertain. No power factor is given for holes. The holes' conductivity mass is over 3 electron masses, so they would go only about an atomic spacing between collisions, and band transport doesn't describe them. No power factor is given for electrons. It would need the static permittivity and the elastic constants of this cell from DFT. The holes are so heavy that they may hop, and the Seebeck coefficient of a band then doesn't apply. The bands are taken as rigid, and as they are at 0 K. Whether the crystal can be doped so far, or survives these temperatures, isn't decided here.
